# Simulated properties of Ba3Ta4Ga13, polymorph S2

Ba3Ta4Ga13 is treated as an alloy, with no charges. A structure search gave the polymorphs and their orderings their names. “The learned potential” is the interatomic potential of that search. These logs supplement a report on the compound, whose other calculations supply the inputs that aren't derived here.

S2, an ordered state, as relaxed in r²SCAN+rVV10 with no U, in fractional coordinates:
Amm2; a 5.960, b 7.453, c 37.615, α 90.0, β 90.0, γ 90.0
Ba 2a 0.000 0.500 0.037
Ba 2b 0.500 0.500 0.474
Ba 2a 0.000 0.500 0.186
Ba 2a 0.000 0.000 0.054
Ba 2b 0.500 0.000 0.476
Ba 2a 0.000 0.000 0.174
Ta 8f 0.750 0.254 0.331
Ta 2a 0.000 0.500 0.378
Ta 2b 0.500 0.500 0.287
Ta 2a 0.000 0.000 0.373
Ta 2b 0.500 0.000 0.288
Ga 4d 0.000 0.323 0.463
Ga 2b 0.500 0.500 0.367
Ga 8f 0.221 0.244 0.253
Ga 4e 0.500 0.252 0.165
Ga 4e 0.500 0.253 0.057
Ga 8f 0.282 0.247 0.408
Ga 2b 0.500 0.500 0.217
Ga 8f 0.765 0.317 0.112
Ga 2a 0.000 0.500 0.296
Ga 2a 0.000 0.000 0.443
Ga 2b 0.500 0.000 0.365
Ga 2b 0.500 0.000 0.216
Ga 2a 0.000 0.000 0.297
Ga 2b 0.500 0.000 0.108
Ba has 4 to 13 neighbours at 3.20–4.53 Å (uncounted ones from 3.54); Ta has 9 to 12 neighbours at 2.64–3.01 Å (uncounted ones from 2.99); Ga has 3 to 12 neighbours at 2.52–3.89 Å (uncounted ones from 2.67).

A calculation below may use another cell or other axes, or relax the structure again.

## Thermal expansion and heat capacity of polymorph S2

The phonons here are calculated in the learned interatomic potential that was used for the structure search.

A harmonic crystal doesn't expand. A real one does because its frequencies change with strain, so that straining it can lower the phonons' free energy at the cost of some elastic energy. Two routes are taken. The first expands to first order about the static structure, which gives every direction. The second finds the least of the free energy over several volumes, which also gives the bulk modulus against temperature, but it keeps the static shape of the cell at each volume. Neither includes the change of frequency that the phonons' own amplitudes bring.

### Polymorph S2

The structure (Amm2, 40 atoms) was taken from DFT and relaxed again in the learned potential, since phonons need a structure at rest in the forces that are used. Its volume went from 20.886 to 21.167 Å³ per atom, a change of 1.3%, and the furthest that an atom moved within the cell was 0.127 Å. The conventional cell is then a = 5.954, b = 7.604 and c = 37.400 Å, with α = 90.0°, β = 90.0° and γ = 90.0°.

The force constants come from moving each of the 40 atoms of the primitive cell by ±0.02 Å along three axes, in a supercell of 2000 atoms whose shortest repeat is 37.0 Å. On a mesh of 12×10×4 wave vectors, which avoids Γ, the frequencies reach 7.29 THz and average 3.76 THz. The lowest is 0.23 THz, so none is imaginary.

The mesh's modes are spread as follows, per atom of the crystal. Each mode is divided among the elements by their shares of its kinetic energy.

| Frequency (THz) | All | Ga | Ba | Ta |
| --- | --- | --- | --- | --- |
| 0.00 to 0.24 | 0.0002 | 0.0001 | 0.0000 | 0.0001 |
| 0.24 to 0.49 | 0.0021 | 0.0009 | 0.0004 | 0.0008 |
| 0.49 to 0.73 | 0.0056 | 0.0025 | 0.0011 | 0.0021 |
| 0.73 to 0.97 | 0.0125 | 0.0059 | 0.0030 | 0.0036 |
| 0.97 to 1.21 | 0.0324 | 0.0205 | 0.0073 | 0.0045 |
| 1.21 to 1.46 | 0.0765 | 0.0506 | 0.0190 | 0.0068 |
| 1.46 to 1.70 | 0.0946 | 0.0552 | 0.0309 | 0.0085 |
| 1.70 to 1.94 | 0.1262 | 0.0669 | 0.0447 | 0.0146 |
| 1.94 to 2.19 | 0.1568 | 0.0717 | 0.0596 | 0.0255 |
| 2.19 to 2.43 | 0.1588 | 0.0647 | 0.0706 | 0.0235 |
| 2.43 to 2.67 | 0.1584 | 0.0748 | 0.0583 | 0.0253 |
| 2.67 to 2.92 | 0.2006 | 0.1176 | 0.0467 | 0.0363 |
| 2.92 to 3.16 | 0.1650 | 0.1013 | 0.0286 | 0.0352 |
| 3.16 to 3.40 | 0.1531 | 0.0888 | 0.0173 | 0.0470 |
| 3.40 to 3.64 | 0.1869 | 0.1181 | 0.0189 | 0.0498 |
| 3.64 to 3.89 | 0.1780 | 0.1155 | 0.0117 | 0.0508 |
| 3.89 to 4.13 | 0.1278 | 0.0838 | 0.0058 | 0.0382 |
| 4.13 to 4.37 | 0.1004 | 0.0698 | 0.0035 | 0.0272 |
| 4.37 to 4.62 | 0.1449 | 0.1076 | 0.0050 | 0.0323 |
| 4.62 to 4.86 | 0.1209 | 0.0912 | 0.0039 | 0.0258 |
| 4.86 to 5.10 | 0.1424 | 0.1169 | 0.0065 | 0.0190 |
| 5.10 to 5.35 | 0.1067 | 0.0841 | 0.0031 | 0.0195 |
| 5.35 to 5.59 | 0.1149 | 0.0980 | 0.0017 | 0.0151 |
| 5.59 to 5.83 | 0.0984 | 0.0851 | 0.0009 | 0.0125 |
| 5.83 to 6.07 | 0.0617 | 0.0496 | 0.0003 | 0.0117 |
| 6.07 to 6.32 | 0.0900 | 0.0704 | 0.0005 | 0.0190 |
| 6.32 to 6.56 | 0.0717 | 0.0495 | 0.0003 | 0.0219 |
| 6.56 to 6.80 | 0.0783 | 0.0617 | 0.0002 | 0.0164 |
| 6.80 to 7.05 | 0.0208 | 0.0170 | 0.0001 | 0.0038 |
| 7.05 to 7.29 | 0.0133 | 0.0102 | 0.0000 | 0.0032 |

#### Heat capacity and entropy

With x = hν/kT, a mode adds k·x²eˣ/(eˣ − 1)² to the heat capacity, k[x/(eˣ − 1) − ln(1 − e⁻ˣ)] to the entropy, and hν/2 + kT ln(1 − e⁻ˣ) to the free energy. These are averaged over the mesh, and given per atom. The mean square frequency is 16.46 THz², which corresponds to a Debye temperature of (h/k)·√(5⟨ν²⟩/3) = 251 K.

| T (K) | Free energy (meV) | Energy (meV) | Entropy (k) | Cv (k) | Cv (J/(g K)) |
| --- | --- | --- | --- | --- | --- |
| 0 | 23.35 | 23.35 | 0.0000 | 0.0000 | 0.0000 |
| 30 | 23.20 | 23.77 | 0.2208 | 0.5574 | 0.0454 |
| 40 | 22.92 | 24.41 | 0.4317 | 0.9253 | 0.0753 |
| 50 | 22.45 | 25.36 | 0.6754 | 1.2645 | 0.1030 |
| 75 | 20.30 | 28.81 | 1.3178 | 1.8949 | 0.1543 |
| 100 | 16.80 | 33.33 | 1.9188 | 2.2679 | 0.1847 |
| 125 | 12.08 | 38.48 | 2.4507 | 2.4896 | 0.2027 |
| 150 | 6.29 | 44.00 | 2.9177 | 2.6275 | 0.2140 |
| 200 | −8.03 | 55.69 | 3.6972 | 2.7793 | 0.2263 |
| 250 | −25.36 | 67.85 | 4.3264 | 2.8552 | 0.2325 |
| 300 | −45.16 | 80.25 | 4.8511 | 2.8980 | 0.2360 |
| 350 | −67.05 | 92.80 | 5.2999 | 2.9245 | 0.2381 |
| 400 | −90.75 | 105.44 | 5.6917 | 2.9418 | 0.2395 |
| 450 | −116.04 | 118.14 | 6.0389 | 2.9539 | 0.2405 |
| 500 | −142.74 | 130.89 | 6.3506 | 2.9625 | 0.2412 |
| 600 | −199.86 | 156.47 | 6.8918 | 2.9739 | 0.2422 |
| 700 | −261.28 | 182.13 | 7.3508 | 2.9808 | 0.2427 |
| 800 | −326.38 | 207.84 | 7.7491 | 2.9853 | 0.2431 |
| 900 | −394.70 | 233.57 | 8.1009 | 2.9883 | 0.2433 |
| 1000 | −465.89 | 259.34 | 8.4159 | 2.9906 | 0.2435 |

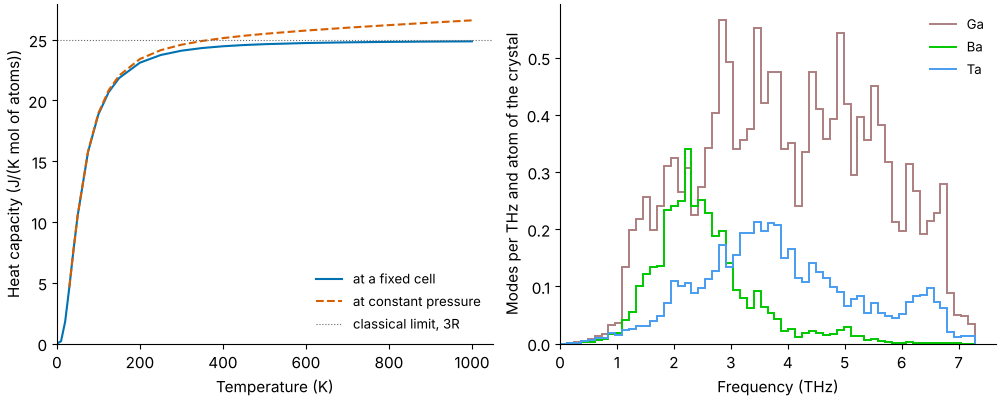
The lattice's heat capacity in S2 (left), and the density of the phonons from which it comes, divided among the elements by their shares of each mode's kinetic energy (right).

#### Stiffness

The cell was strained by ±0.6% in each of the six Voigt directions, with shears as engineering strains, and its atoms were relaxed each time. x, y and z are the Cartesian axes in which the conventional cell's unit vectors are a = (−1.000, 0.000, 0.000), b = (0.000, 1.000, 0.000), c = (0.000, 0.000, −1.000). Stresses are in GPa, and positive in tension.

| Strain | xx | yy | zz | yz | xz | xy | Energy (meV/atom) | Largest shift (Å) |
| --- | --- | --- | --- | --- | --- | --- | --- | --- |
| +xx | 0.837 | 0.288 | 0.190 | 0.000 | 0.000 | 0.000 | 0.335 | 0.011 |
| −xx | −0.883 | −0.298 | −0.206 | 0.000 | 0.000 | 0.000 | 0.347 | 0.011 |
| +yy | 0.289 | 0.594 | 0.228 | 0.000 | 0.000 | 0.000 | 0.237 | 0.011 |
| −yy | −0.296 | −0.611 | −0.244 | 0.000 | 0.000 | 0.000 | 0.241 | 0.012 |
| +zz | 0.188 | 0.232 | 0.689 | 0.000 | 0.000 | 0.000 | 0.277 | 0.016 |
| −zz | −0.198 | −0.248 | −0.731 | 0.000 | 0.000 | 0.000 | 0.292 | 0.015 |
| +yz | −0.003 | −0.004 | −0.004 | 0.165 | 0.000 | 0.000 | 0.066 | 0.030 |
| −yz | −0.003 | −0.004 | −0.004 | −0.165 | 0.000 | 0.000 | 0.066 | 0.030 |
| +xz | −0.004 | 0.000 | −0.005 | 0.000 | 0.238 | 0.000 | 0.095 | 0.016 |
| −xz | −0.004 | 0.000 | −0.005 | 0.000 | −0.238 | 0.000 | 0.095 | 0.016 |
| +xy | −0.003 | −0.002 | −0.001 | 0.000 | 0.000 | 0.337 | 0.134 | 0.007 |
| −xy | −0.003 | −0.002 | −0.001 | 0.000 | 0.000 | −0.337 | 0.133 | 0.007 |

Each column of the stiffness is the difference between two such stresses over 0.012. So C₁₁ = (0.837 − (−0.883))/0.012 = 143.3 GPa. Making the matrix symmetric and giving it the relaxed structure's symmetry changes no entry by more than 0.5 GPa.

| C (GPa) | xx | yy | zz | yz | xz | xy |
| --- | --- | --- | --- | --- | --- | --- |
| xx | 143.3 | 48.8 | 32.5 | 0.0 | 0.0 | 0.0 |
| yy | 48.8 | 100.5 | 39.7 | 0.0 | 0.0 | 0.0 |
| zz | 32.5 | 39.7 | 118.4 | 0.0 | 0.0 | 0.0 |
| yz | 0.0 | 0.0 | 0.0 | 27.6 | 0.0 | 0.0 |
| xz | 0.0 | 0.0 | 0.0 | 0.0 | 39.7 | 0.0 |
| xy | 0.0 | 0.0 | 0.0 | 0.0 | 0.0 | 56.1 |

Its least eigenvalue is 27.6 GPa, so it resists every strain. Its inverse is the compliance S, and one over the sum of S's upper left nine entries is the static bulk modulus under even pressure, 66.1 GPa.

#### Grüneisen parameters

The force constants were calculated again in each of the twelve strained cells. A mode with eigenvector e and angular frequency ω then has γᵢ = −⟨e|∂D/∂εᵢ|e⟩/(2ω²) = −∂ln ω/∂εᵢ, where D is the dynamical matrix, and its volume parameter is the mean of γ along x, y and z. The optical modes at Γ are these. Each tensor is given the relaxed structure's symmetry, since a supercell can have less. Modes within 0.005 THz share their mean.

| Mode | THz | Mostly | γ xx | γ yy | γ zz | γ volume |
| --- | --- | --- | --- | --- | --- | --- |
| 4 | 0.84 | Ga 50% | 2.24 | 3.23 | 3.60 | 3.02 |
| 5 | 1.04 | Ga 53% | 2.15 | 0.90 | 0.06 | 1.04 |
| 6 | 1.20 | Ga 89% | 4.22 | 1.49 | 6.29 | 4.00 |
| 7 | 1.30 | Ga 89% | 6.08 | −4.94 | 0.43 | 0.52 |
| 8 | 1.42 | Ba 71% | 6.27 | −0.81 | 0.19 | 1.88 |
| 9 | 1.45 | Ga 83% | 3.03 | 2.53 | 2.33 | 2.63 |
| 10 | 1.51 | Ga 51% | 2.01 | 1.46 | 1.04 | 1.51 |
| 11 | 1.56 | Ga 72% | 3.12 | 1.83 | 3.40 | 2.78 |
| 12 | 1.73 | Ba 49% | 0.55 | 2.09 | 4.81 | 2.48 |
| 13 | 1.82 | Ga 100% | 1.35 | 2.30 | 1.54 | 1.73 |
| 14 | 1.90 | Ba 71% | 0.80 | 1.91 | 3.30 | 2.00 |
| 15 | 1.90 | Ba 70% | 0.80 | 1.91 | 3.30 | 2.00 |
| 16 | 1.92 | Ba 49% | 3.02 | 1.79 | 0.76 | 1.86 |
| 17 | 1.95 | Ga 77% | 0.98 | 1.19 | 1.46 | 1.21 |
| 18 | 2.01 | Ba 40% | −0.58 | 1.26 | 3.54 | 1.41 |
| 19 | 2.05 | Ga 78% | 3.20 | 1.32 | 2.43 | 2.32 |
| 20 | 2.14 | Ba 64% | 3.59 | 1.31 | 0.72 | 1.87 |
| 21 | 2.16 | Ga 60% | 2.68 | 1.76 | 2.13 | 2.19 |
| 22 | 2.17 | Ba 63% | 0.24 | 2.88 | 3.87 | 2.33 |
| 23 | 2.25 | Ta 61% | 3.92 | 3.21 | 0.49 | 2.54 |
| 24 | 2.27 | Ba 63% | 3.01 | 0.88 | 0.81 | 1.57 |
| 25 | 2.28 | Ga 70% | 0.64 | 0.70 | 4.47 | 1.93 |
| 26 | 2.32 | Ba 49% | 1.45 | 1.97 | 2.34 | 1.92 |
| 27 | 2.35 | Ba 65% | −0.29 | 1.93 | 3.23 | 1.62 |
| 28 | 2.44 | Ga 52% | 3.15 | 2.36 | 0.83 | 2.11 |
| 29 | 2.48 | Ba 55% | 2.70 | 2.05 | 4.00 | 2.92 |
| 30 | 2.54 | Ga 56% | 1.64 | 2.42 | 1.88 | 1.98 |
| 31 | 2.54 | Ga 97% | 1.64 | 2.42 | 1.88 | 1.98 |
| 32 | 2.55 | Ba 42% | 0.95 | 1.51 | 1.87 | 1.44 |
| 33 | 2.67 | Ga 43% | 1.55 | 1.86 | 1.86 | 1.76 |
| 34 | 2.69 | Ga 92% | 2.10 | 2.62 | 0.99 | 1.90 |
| 35 | 2.72 | Ga 55% | 2.79 | 1.74 | 1.28 | 1.94 |
| 36 | 2.75 | Ga 58% | 2.54 | 1.01 | 1.48 | 1.67 |
| 37 | 2.77 | Ga 66% | 1.43 | 1.79 | 1.71 | 1.64 |
| 38 | 2.83 | Ba 56% | 1.13 | 2.03 | 0.51 | 1.22 |
| 39 | 2.86 | Ga 55% | 2.49 | 1.82 | 1.03 | 1.78 |
| 40 | 2.88 | Ga 98% | 2.17 | 1.39 | 1.82 | 1.79 |
| 41 | 2.89 | Ga 67% | 2.17 | 1.39 | 1.82 | 1.79 |
| 42 | 2.93 | Ba 47% | 1.31 | 1.52 | 0.35 | 1.06 |
| 43 | 2.97 | Ga 99% | 2.99 | 1.62 | 0.78 | 1.80 |
| 44 | 3.00 | Ga 90% | 2.80 | 1.18 | 0.46 | 1.48 |
| 45 | 3.02 | Ga 64% | 1.21 | 1.87 | 2.59 | 1.89 |
| 46 | 3.03 | Ta 66% | 0.93 | 1.19 | 1.06 | 1.06 |
| 47 | 3.14 | Ga 49% | 0.41 | 2.15 | 2.10 | 1.55 |
| 48 | 3.20 | Ga 63% | 1.55 | 3.17 | 1.69 | 2.13 |
| 49 | 3.23 | Ta 43% | 1.18 | 1.62 | 2.09 | 1.63 |
| 50 | 3.24 | Ga 58% | 2.03 | 0.43 | 1.40 | 1.29 |
| 51 | 3.36 | Ga 70% | 2.28 | 2.06 | 2.25 | 2.19 |
| 52 | 3.37 | Ta 58% | 1.64 | 1.27 | 0.84 | 1.25 |
| 53 | 3.42 | Ga 71% | 1.93 | 2.74 | 2.47 | 2.38 |
| 54 | 3.44 | Ga 48% | 1.25 | 2.56 | 2.19 | 2.00 |
| 55 | 3.49 | Ga 63% | 1.36 | 1.29 | 1.96 | 1.54 |
| 56 | 3.49 | Ga 51% | 1.36 | 1.29 | 1.96 | 1.54 |
| 57 | 3.54 | Ga 61% | 2.12 | 1.35 | 1.29 | 1.59 |
| 58 | 3.56 | Ga 84% | 0.51 | 3.74 | 0.90 | 1.72 |
| 59 | 3.57 | Ga 49% | 1.81 | 1.24 | 0.83 | 1.29 |
| 60 | 3.59 | Ta 40% | 1.30 | 2.43 | 2.03 | 1.92 |
| 61 | 3.60 | Ga 70% | 1.00 | 1.82 | 1.07 | 1.30 |
| 62 | 3.62 | Ga 48% | 1.10 | 0.93 | 1.71 | 1.24 |
| 63 | 3.67 | Ga 69% | 0.94 | 2.70 | 1.48 | 1.71 |
| 64 | 3.74 | Ta 51% | 0.69 | 1.46 | 1.29 | 1.15 |
| 65 | 3.77 | Ga 60% | 2.18 | 0.88 | 1.67 | 1.58 |
| 66 | 3.78 | Ga 58% | 2.18 | 0.88 | 1.67 | 1.58 |
| 67 | 3.81 | Ga 72% | 0.95 | 2.35 | 2.01 | 1.77 |
| 68 | 3.90 | Ga 96% | 1.81 | 0.99 | 1.09 | 1.30 |
| 69 | 3.96 | Ga 52% | 2.17 | 1.14 | 0.76 | 1.35 |
| 70 | 4.02 | Ga 85% | 1.07 | 1.30 | 1.72 | 1.37 |
| 71 | 4.05 | Ga 63% | 2.38 | 1.22 | 1.74 | 1.78 |
| 72 | 4.11 | Ga 65% | 0.77 | 1.72 | 1.01 | 1.17 |
| 73 | 4.16 | Ga 57% | 2.32 | 1.13 | 0.69 | 1.38 |
| 74 | 4.25 | Ga 98% | 1.35 | 0.36 | 1.86 | 1.19 |
| 75 | 4.35 | Ga 100% | 1.32 | 1.08 | 1.70 | 1.37 |
| 76 | 4.36 | Ga 86% | 1.32 | 1.08 | 1.70 | 1.37 |
| 77 | 4.41 | Ga 70% | 1.65 | 1.09 | 1.40 | 1.38 |
| 78 | 4.42 | Ga 73% | 0.75 | 0.93 | 2.03 | 1.24 |
| 79 | 4.47 | Ga 71% | 1.74 | 1.32 | 1.26 | 1.44 |
| 80 | 4.49 | Ga 74% | 1.12 | 1.31 | 1.19 | 1.20 |
| 81 | 4.49 | Ga 71% | 1.12 | 1.31 | 1.19 | 1.20 |
| 82 | 4.50 | Ga 95% | 1.96 | 1.50 | 1.51 | 1.65 |
| 83 | 4.54 | Ta 52% | 1.12 | 1.61 | 1.38 | 1.37 |
| 84 | 4.57 | Ga 65% | 1.97 | 1.41 | 1.10 | 1.50 |
| 85 | 4.59 | Ga 83% | 1.70 | 1.74 | 0.74 | 1.40 |
| 86 | 4.64 | Ta 98% | 0.41 | 1.25 | 0.67 | 0.78 |
| 87 | 4.73 | Ga 75% | 2.61 | 0.29 | 1.15 | 1.35 |
| 88 | 4.74 | Ga 82% | 0.23 | 0.68 | 1.20 | 0.70 |
| 89 | 4.84 | Ga 91% | 1.90 | 0.97 | 1.62 | 1.50 |
| 90 | 4.85 | Ga 100% | 1.20 | 0.88 | 2.44 | 1.51 |
| 91 | 4.91 | Ga 51% | 2.14 | 1.28 | 1.17 | 1.53 |
| 92 | 4.99 | Ga 63% | 1.95 | 1.27 | 0.86 | 1.36 |
| 93 | 5.02 | Ga 92% | 0.51 | 1.92 | 1.39 | 1.27 |
| 94 | 5.09 | Ga 77% | 2.53 | 0.82 | 1.52 | 1.62 |
| 95 | 5.21 | Ga 58% | −0.02 | −0.15 | 1.79 | 0.54 |
| 96 | 5.25 | Ga 83% | 0.02 | 1.95 | 1.01 | 0.99 |
| 97 | 5.27 | Ga 75% | 2.09 | 0.74 | 0.93 | 1.25 |
| 98 | 5.29 | Ga 93% | 1.53 | 1.21 | 1.82 | 1.52 |
| 99 | 5.46 | Ga 95% | 1.71 | 0.96 | 2.45 | 1.71 |
| 100 | 5.51 | Ga 98% | 1.48 | 0.97 | 2.56 | 1.67 |
| 101 | 5.58 | Ga 72% | 0.95 | 0.98 | 1.10 | 1.01 |
| 102 | 5.60 | Ga 86% | 2.72 | 1.50 | 0.67 | 1.63 |
| 103 | 5.70 | Ga 89% | 1.99 | 1.63 | 1.71 | 1.78 |
| 104 | 5.72 | Ga 87% | 1.77 | 1.56 | 1.30 | 1.54 |
| 105 | 5.76 | Ga 84% | 1.72 | 1.32 | 1.11 | 1.38 |
| 106 | 5.76 | Ga 83% | 1.72 | 1.32 | 1.11 | 1.38 |
| 107 | 5.86 | Ga 97% | 1.44 | 1.40 | 1.31 | 1.38 |
| 108 | 5.89 | Ga 93% | 1.56 | 1.47 | 0.84 | 1.29 |
| 109 | 5.93 | Ta 57% | 1.07 | 0.94 | 0.85 | 0.95 |
| 110 | 6.06 | Ga 90% | 0.99 | 2.05 | 0.86 | 1.30 |
| 111 | 6.14 | Ga 88% | 1.41 | 1.39 | 1.09 | 1.30 |
| 112 | 6.14 | Ga 90% | 1.41 | 1.39 | 1.09 | 1.30 |
| 113 | 6.28 | Ga 79% | 1.17 | 0.97 | 1.81 | 1.32 |
| 114 | 6.47 | Ga 66% | 1.58 | 1.26 | 0.47 | 1.10 |
| 115 | 6.48 | Ga 64% | 1.36 | 0.88 | 1.46 | 1.23 |
| 116 | 6.58 | Ga 63% | 1.55 | 0.96 | 0.52 | 1.01 |
| 117 | 6.62 | Ga 90% | 1.37 | 1.73 | 0.71 | 1.27 |
| 118 | 6.67 | Ga 76% | 0.97 | 0.95 | 0.56 | 0.82 |
| 119 | 6.72 | Ga 81% | 0.91 | 0.84 | 2.01 | 1.25 |
| 120 | 7.30 | Ga 72% | 0.92 | 1.23 | 0.60 | 0.91 |

Over the whole mesh, with the branches numbered by frequency at each wave vector:

| Branch | Range (THz) | Mean γ | Its standard deviation | Heat capacity at 300 K (k) | Mostly |
| --- | --- | --- | --- | --- | --- |
| 1 | 0.23 to 1.34 | 1.68 | 0.61 | 0.998 | Ga 64% |
| 2 | 0.25 to 1.38 | 2.27 | 1.13 | 0.997 | Ga 63% |
| 3 | 0.44 to 1.49 | 1.82 | 0.43 | 0.997 | Ga 56% |
| 4 | 0.77 to 1.53 | 1.80 | 0.49 | 0.996 | Ga 60% |
| 5 | 0.91 to 1.62 | 1.91 | 0.48 | 0.996 | Ga 60% |
| 6 | 1.21 to 1.68 | 2.05 | 0.71 | 0.995 | Ga 62% |
| 7 | 1.27 to 1.75 | 1.91 | 0.52 | 0.995 | Ga 62% |
| 8 | 1.35 to 1.79 | 1.93 | 0.39 | 0.995 | Ga 58% |
| 9 | 1.42 to 1.87 | 1.87 | 0.41 | 0.994 | Ga 55% |
| 10 | 1.44 to 1.91 | 1.95 | 0.34 | 0.994 | Ga 59% |
| 11 | 1.56 to 1.95 | 1.91 | 0.31 | 0.993 | Ga 60% |
| 12 | 1.67 to 1.99 | 1.87 | 0.24 | 0.993 | Ga 47% |
| 13 | 1.72 to 2.04 | 1.78 | 0.20 | 0.992 | Ga 55% |
| 14 | 1.79 to 2.07 | 1.80 | 0.25 | 0.992 | Ga 51% |
| 15 | 1.86 to 2.09 | 1.68 | 0.42 | 0.992 | Ga 44% |
| 16 | 1.90 to 2.13 | 1.71 | 0.37 | 0.992 | Ga 43% |
| 17 | 1.93 to 2.14 | 1.73 | 0.43 | 0.991 | Ga 47% |
| 18 | 1.99 to 2.19 | 1.80 | 0.36 | 0.991 | Ga 50% |
| 19 | 2.01 to 2.21 | 1.86 | 0.24 | 0.991 | Ga 45% |
| 20 | 2.05 to 2.23 | 1.77 | 0.23 | 0.990 | Ba 43% |
| 21 | 2.12 to 2.25 | 1.77 | 0.19 | 0.990 | Ba 42% |
| 22 | 2.16 to 2.28 | 1.79 | 0.21 | 0.990 | Ba 44% |
| 23 | 2.20 to 2.31 | 1.87 | 0.29 | 0.989 | Ba 48% |
| 24 | 2.25 to 2.34 | 1.91 | 0.25 | 0.989 | Ba 43% |
| 25 | 2.27 to 2.40 | 1.81 | 0.24 | 0.988 | Ba 42% |
| 26 | 2.29 to 2.44 | 1.78 | 0.27 | 0.988 | Ba 44% |
| 27 | 2.36 to 2.50 | 1.79 | 0.25 | 0.988 | Ba 44% |
| 28 | 2.41 to 2.56 | 1.79 | 0.29 | 0.987 | Ga 42% |
| 29 | 2.43 to 2.58 | 1.75 | 0.29 | 0.987 | Ga 47% |
| 30 | 2.46 to 2.61 | 1.75 | 0.30 | 0.986 | Ga 46% |
| 31 | 2.48 to 2.63 | 1.66 | 0.25 | 0.986 | Ga 49% |
| 32 | 2.51 to 2.65 | 1.67 | 0.21 | 0.986 | Ga 46% |
| 33 | 2.61 to 2.70 | 1.65 | 0.27 | 0.985 | Ga 54% |
| 34 | 2.64 to 2.73 | 1.60 | 0.29 | 0.985 | Ga 52% |
| 35 | 2.69 to 2.79 | 1.64 | 0.24 | 0.984 | Ga 56% |
| 36 | 2.73 to 2.83 | 1.70 | 0.19 | 0.984 | Ga 59% |
| 37 | 2.76 to 2.87 | 1.63 | 0.17 | 0.983 | Ga 61% |
| 38 | 2.78 to 2.88 | 1.67 | 0.17 | 0.983 | Ga 60% |
| 39 | 2.81 to 2.90 | 1.66 | 0.15 | 0.983 | Ga 60% |
| 40 | 2.83 to 2.91 | 1.65 | 0.20 | 0.983 | Ga 61% |
| 41 | 2.86 to 2.94 | 1.71 | 0.21 | 0.982 | Ga 62% |
| 42 | 2.89 to 2.97 | 1.60 | 0.17 | 0.982 | Ga 61% |
| 43 | 2.93 to 3.01 | 1.67 | 0.16 | 0.982 | Ga 65% |
| 44 | 2.95 to 3.04 | 1.68 | 0.17 | 0.981 | Ga 63% |
| 45 | 2.98 to 3.09 | 1.64 | 0.15 | 0.981 | Ga 64% |
| 46 | 3.01 to 3.12 | 1.70 | 0.18 | 0.980 | Ga 59% |
| 47 | 3.05 to 3.15 | 1.70 | 0.19 | 0.980 | Ga 58% |
| 48 | 3.08 to 3.21 | 1.58 | 0.18 | 0.979 | Ga 56% |
| 49 | 3.15 to 3.26 | 1.56 | 0.15 | 0.979 | Ga 56% |
| 50 | 3.19 to 3.26 | 1.54 | 0.22 | 0.978 | Ga 58% |
| 51 | 3.24 to 3.34 | 1.53 | 0.27 | 0.977 | Ga 57% |
| 52 | 3.26 to 3.39 | 1.60 | 0.19 | 0.977 | Ga 59% |
| 53 | 3.29 to 3.42 | 1.62 | 0.17 | 0.976 | Ga 59% |
| 54 | 3.33 to 3.45 | 1.65 | 0.21 | 0.976 | Ga 59% |
| 55 | 3.39 to 3.48 | 1.72 | 0.23 | 0.975 | Ga 65% |
| 56 | 3.41 to 3.51 | 1.71 | 0.15 | 0.975 | Ga 65% |
| 57 | 3.44 to 3.54 | 1.73 | 0.22 | 0.975 | Ga 65% |
| 58 | 3.47 to 3.55 | 1.73 | 0.23 | 0.974 | Ga 65% |
| 59 | 3.50 to 3.58 | 1.59 | 0.22 | 0.974 | Ga 61% |
| 60 | 3.52 to 3.61 | 1.63 | 0.19 | 0.973 | Ga 63% |
| 61 | 3.57 to 3.69 | 1.51 | 0.14 | 0.972 | Ga 62% |
| 62 | 3.60 to 3.70 | 1.44 | 0.21 | 0.972 | Ga 63% |
| 63 | 3.66 to 3.73 | 1.53 | 0.21 | 0.971 | Ga 64% |
| 64 | 3.68 to 3.76 | 1.53 | 0.21 | 0.971 | Ga 65% |
| 65 | 3.71 to 3.80 | 1.52 | 0.18 | 0.970 | Ga 66% |
| 66 | 3.73 to 3.82 | 1.51 | 0.14 | 0.970 | Ga 64% |
| 67 | 3.74 to 3.86 | 1.46 | 0.21 | 0.969 | Ga 63% |
| 68 | 3.79 to 3.91 | 1.39 | 0.15 | 0.969 | Ga 69% |
| 69 | 3.81 to 3.96 | 1.37 | 0.17 | 0.968 | Ga 67% |
| 70 | 3.87 to 4.03 | 1.41 | 0.14 | 0.967 | Ga 66% |
| 71 | 3.93 to 4.07 | 1.48 | 0.20 | 0.967 | Ga 66% |
| 72 | 3.96 to 4.10 | 1.42 | 0.10 | 0.966 | Ga 64% |
| 73 | 3.99 to 4.23 | 1.37 | 0.11 | 0.965 | Ga 67% |
| 74 | 4.07 to 4.26 | 1.39 | 0.17 | 0.964 | Ga 63% |
| 75 | 4.11 to 4.38 | 1.36 | 0.15 | 0.963 | Ga 66% |
| 76 | 4.16 to 4.39 | 1.38 | 0.10 | 0.962 | Ga 68% |
| 77 | 4.19 to 4.41 | 1.42 | 0.14 | 0.961 | Ga 74% |
| 78 | 4.23 to 4.43 | 1.28 | 0.11 | 0.960 | Ga 73% |
| 79 | 4.29 to 4.46 | 1.34 | 0.09 | 0.959 | Ga 72% |
| 80 | 4.39 to 4.50 | 1.31 | 0.11 | 0.959 | Ga 76% |
| 81 | 4.44 to 4.58 | 1.38 | 0.14 | 0.958 | Ga 79% |
| 82 | 4.45 to 4.62 | 1.46 | 0.14 | 0.957 | Ga 77% |
| 83 | 4.49 to 4.70 | 1.38 | 0.10 | 0.956 | Ga 67% |
| 84 | 4.51 to 4.78 | 1.43 | 0.18 | 0.955 | Ga 75% |
| 85 | 4.58 to 4.82 | 1.36 | 0.14 | 0.954 | Ga 77% |
| 86 | 4.63 to 4.86 | 1.34 | 0.17 | 0.953 | Ga 76% |
| 87 | 4.69 to 4.91 | 1.37 | 0.14 | 0.953 | Ga 72% |
| 88 | 4.73 to 4.94 | 1.42 | 0.21 | 0.952 | Ga 77% |
| 89 | 4.82 to 4.96 | 1.36 | 0.19 | 0.951 | Ga 81% |
| 90 | 4.85 to 5.00 | 1.54 | 0.11 | 0.950 | Ga 93% |
| 91 | 4.87 to 5.04 | 1.43 | 0.16 | 0.949 | Ga 82% |
| 92 | 4.90 to 5.05 | 1.38 | 0.14 | 0.949 | Ga 79% |
| 93 | 4.93 to 5.12 | 1.34 | 0.21 | 0.948 | Ga 79% |
| 94 | 5.00 to 5.19 | 1.28 | 0.16 | 0.947 | Ga 77% |
| 95 | 5.09 to 5.23 | 1.23 | 0.17 | 0.945 | Ga 75% |
| 96 | 5.14 to 5.30 | 1.15 | 0.18 | 0.944 | Ga 78% |
| 97 | 5.21 to 5.36 | 1.38 | 0.24 | 0.943 | Ga 83% |
| 98 | 5.25 to 5.37 | 1.29 | 0.17 | 0.942 | Ga 79% |
| 99 | 5.33 to 5.46 | 1.40 | 0.28 | 0.940 | Ga 85% |
| 100 | 5.37 to 5.51 | 1.38 | 0.21 | 0.939 | Ga 87% |
| 101 | 5.43 to 5.56 | 1.36 | 0.18 | 0.938 | Ga 86% |
| 102 | 5.49 to 5.63 | 1.39 | 0.20 | 0.937 | Ga 86% |
| 103 | 5.53 to 5.69 | 1.32 | 0.25 | 0.936 | Ga 82% |
| 104 | 5.56 to 5.72 | 1.52 | 0.28 | 0.935 | Ga 87% |
| 105 | 5.63 to 5.82 | 1.55 | 0.15 | 0.933 | Ga 89% |
| 106 | 5.65 to 5.89 | 1.53 | 0.16 | 0.932 | Ga 87% |
| 107 | 5.67 to 6.07 | 1.28 | 0.14 | 0.930 | Ga 82% |
| 108 | 5.74 to 6.08 | 1.30 | 0.19 | 0.929 | Ga 82% |
| 109 | 5.80 to 6.12 | 1.24 | 0.11 | 0.926 | Ga 80% |
| 110 | 5.81 to 6.18 | 1.24 | 0.11 | 0.925 | Ga 80% |
| 111 | 6.00 to 6.23 | 1.21 | 0.12 | 0.923 | Ga 78% |
| 112 | 6.14 to 6.34 | 1.21 | 0.09 | 0.921 | Ga 78% |
| 113 | 6.20 to 6.39 | 1.17 | 0.10 | 0.920 | Ga 76% |
| 114 | 6.34 to 6.47 | 1.08 | 0.06 | 0.917 | Ga 66% |
| 115 | 6.38 to 6.63 | 1.06 | 0.11 | 0.915 | Ga 69% |
| 116 | 6.40 to 6.71 | 0.99 | 0.08 | 0.913 | Ga 71% |
| 117 | 6.44 to 6.75 | 0.99 | 0.16 | 0.911 | Ga 77% |
| 118 | 6.63 to 6.77 | 1.15 | 0.14 | 0.909 | Ga 82% |
| 119 | 6.72 to 6.92 | 1.13 | 0.15 | 0.907 | Ga 81% |
| 120 | 6.87 to 7.29 | 1.03 | 0.14 | 0.900 | Ga 79% |

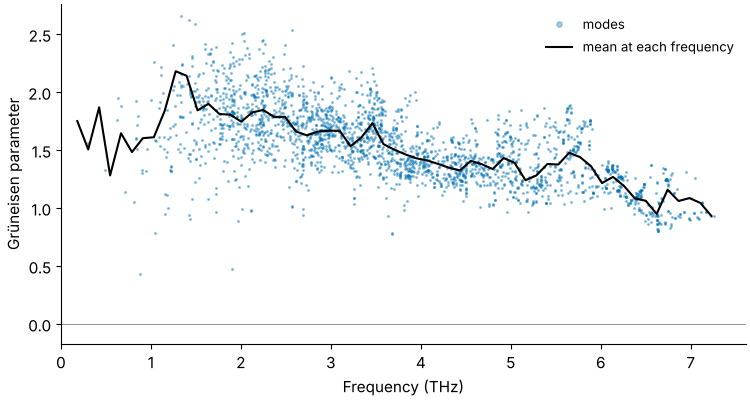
The volume Grüneisen parameters of 2,500 modes of S2 picked at random from the mesh, of which 23 lie outside the plot. A positive one softens as the crystal swells. Modes with a negative one hold 0.0% of the heat capacity at 300 K.

#### Expansion to first order

Warming at a fixed cell builds up a thermal pressure, positive in compression, whose slope with temperature is Σ c·γᵢ/V over the modes, where c is a mode's heat capacity. Letting the cell yield turns that into α = S·Σ c·γ/V. At 300 K, Cv = 2.8980 k per atom and V = 21.167 Å³ per atom, so Cv/V = 1.8903 MPa/K.

| Direction | γ, weighted by heat capacity | Thermal pressure's slope (MPa/K) | α (10⁻⁶/K) |
| --- | --- | --- | --- |
| xx | 1.637 | 3.094 | 13.06 |
| yy | 1.422 | 2.688 | 13.67 |
| zz | 1.582 | 2.990 | 17.08 |
| yz | 0.000 | 0.000 | 0.00 |
| xz | 0.000 | 0.000 | 0.00 |
| xy | 0.000 | 0.000 | 0.00 |

The first three add up to a volume coefficient of 43.8×10⁻⁶/K, and the shears are engineering strains. The tensor's principal values are 13.1, 13.7, 17.1×10⁻⁶/K. Zero-point motion alone swells the static cell by 0.39% in volume. The heat capacity at constant pressure adds T·V·α·C·α, which is 0.0590 k per atom at 300 K.

| T (K) | γ = αBV/Cv | α along a (10⁻⁶/K) | along b | along c | α volume | Volume over the static one (%) | Cp (J/(K mol of atoms)) |
| --- | --- | --- | --- | --- | --- | --- | --- |
| 30 | 1.732 | 3.12 | 1.93 | 4.47 | 9.53 | 0.394 | 4.637 |
| 40 | 1.686 | 4.80 | 3.83 | 6.76 | 15.40 | 0.406 | 7.702 |
| 50 | 1.650 | 6.30 | 5.58 | 8.71 | 20.59 | 0.424 | 10.532 |
| 75 | 1.595 | 8.99 | 8.75 | 12.10 | 29.84 | 0.488 | 15.812 |
| 100 | 1.569 | 10.53 | 10.59 | 14.00 | 35.12 | 0.570 | 18.962 |
| 125 | 1.555 | 11.43 | 11.67 | 15.10 | 38.21 | 0.662 | 20.855 |
| 150 | 1.547 | 11.99 | 12.35 | 15.78 | 40.11 | 0.760 | 22.052 |
| 200 | 1.538 | 12.59 | 13.09 | 16.51 | 42.19 | 0.967 | 23.412 |
| 250 | 1.534 | 12.89 | 13.46 | 16.88 | 43.23 | 1.180 | 24.137 |
| 300 | 1.532 | 13.06 | 13.67 | 17.08 | 43.81 | 1.398 | 24.586 |
| 350 | 1.530 | 13.17 | 13.80 | 17.21 | 44.17 | 1.618 | 24.897 |
| 400 | 1.529 | 13.23 | 13.88 | 17.29 | 44.41 | 1.840 | 25.131 |
| 450 | 1.529 | 13.28 | 13.94 | 17.35 | 44.57 | 2.062 | 25.321 |
| 500 | 1.528 | 13.32 | 13.98 | 17.39 | 44.69 | 2.285 | 25.482 |
| 600 | 1.528 | 13.36 | 14.04 | 17.44 | 44.84 | 2.733 | 25.753 |
| 700 | 1.527 | 13.39 | 14.07 | 17.48 | 44.93 | 3.182 | 25.987 |
| 800 | 1.527 | 13.40 | 14.09 | 17.50 | 45.00 | 3.632 | 26.200 |
| 900 | 1.527 | 13.42 | 14.11 | 17.51 | 45.04 | 4.082 | 26.401 |
| 1000 | 1.527 | 13.43 | 14.12 | 17.52 | 45.07 | 4.532 | 26.594 |

Under 30 K the mesh is too coarse for the few modes that count.

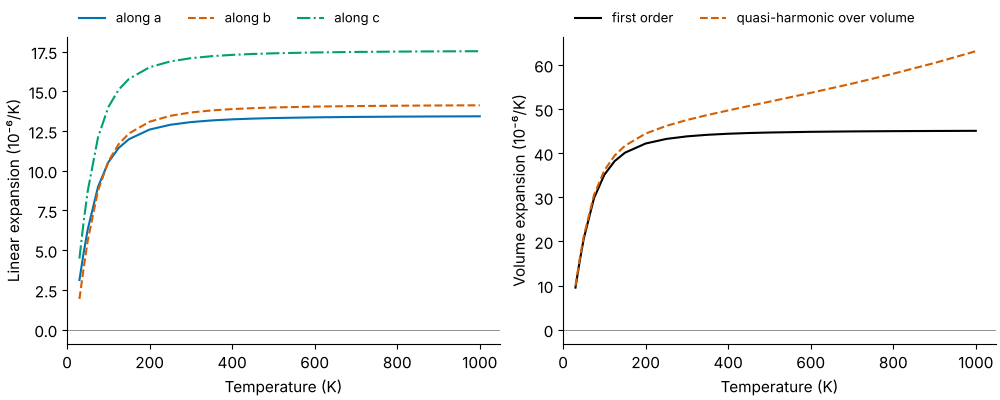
The coefficients of thermal expansion of S2, along the conventional cell's axes to first order (left) and of its volume (right). The quasi-harmonic curve ends where its least free energy leaves the volumes in the fit, or at 1,000 K.

#### The quasi-harmonic approximation over volume

At each of these volumes the cell's shape and the atoms were relaxed in the static potential, and the phonons were calculated again. Energies are in meV per atom, the static one being measured from the static minimum.

| Change (%) | Volume (Å³/atom) | Static energy | Static pressure (GPa) | Lowest mode (THz) | Mean (THz) | Phonons' free energy at 0 K | 300 K | 600 K | 900 K | In the fit |
| --- | --- | --- | --- | --- | --- | --- | --- | --- | --- | --- |
| −3.5 | 20.426 | 5.75 | 2.571 | 0.23 | 3.952 | 24.51 | −41.14 | −192.02 | −383.00 | yes |
| −2.0 | 20.744 | 1.83 | 1.408 | 0.23 | 3.866 | 23.99 | −42.94 | −195.54 | −388.25 | yes |
| −1.0 | 20.955 | 0.45 | 0.685 | 0.23 | 3.815 | 23.67 | −44.02 | −197.64 | −391.38 | yes |
| 0.0 | 21.167 | 0.00 | 0.000 | 0.22 | 3.763 | 23.35 | −45.16 | −199.86 | −394.70 | yes |
| 1.0 | 21.379 | 0.43 | −0.641 | 0.23 | 3.707 | 23.00 | −46.46 | −202.41 | −398.50 | yes |
| 2.0 | 21.590 | 1.67 | −1.239 | 0.22 | 3.652 | 22.65 | −47.80 | −205.03 | −402.42 | yes |
| 3.5 | 21.908 | 4.96 | −2.062 | 0.21 | 3.577 | 22.19 | −49.59 | −208.54 | −407.67 | yes |
| 5.0 | 22.225 | 9.79 | −2.803 | 0.21 | 3.506 | 21.75 | −51.38 | −212.06 | −412.92 | yes |
| 7.0 | 22.649 | 18.37 | −3.661 | 0.20 | 3.414 | 21.18 | −53.83 | −216.88 | −420.13 | yes |
| 9.5 | 23.178 | 31.95 | −4.521 | 0.18 | 3.313 | 20.55 | −56.72 | −222.57 | −428.64 | yes |

The static energy is fitted by a third-order Birch–Murnaghan curve, which gives the calculated pressures within 0.05 GPa, and the phonons' free energy by a parabola, which misses it at 300 K by at most 0.148 meV per atom. Their sum F is least at the equilibrium volume. There B = V·∂²F/∂V², α = (∂s/∂V)/B with s the entropy, and Cp = Cv + T·V·B·α².

| T (K) | Volume (Å³/atom) | B (GPa) | α volume (10⁻⁶/K) | The same to first order | Cp (J/(K mol of atoms)) |
| --- | --- | --- | --- | --- | --- |
| 0 | 21.2449 | 65.3 | 0.0 | 0.0 | 0.000 |
| 50 | 21.2539 | 64.9 | 21.1 | 20.6 | 10.639 |
| 75 | 21.2676 | 64.6 | 30.6 | 29.8 | 15.912 |
| 100 | 21.2855 | 64.2 | 36.1 | 35.1 | 19.049 |
| 125 | 21.3054 | 63.7 | 39.5 | 38.2 | 20.931 |
| 150 | 21.3275 | 63.3 | 41.7 | 40.1 | 22.121 |
| 200 | 21.3736 | 62.4 | 44.4 | 42.2 | 23.474 |
| 250 | 21.4217 | 61.5 | 46.2 | 43.2 | 24.202 |
| 300 | 21.4726 | 60.6 | 47.5 | 43.8 | 24.659 |
| 350 | 21.5242 | 59.7 | 48.7 | 44.2 | 24.984 |
| 400 | 21.5772 | 58.7 | 49.7 | 44.4 | 25.238 |
| 450 | 21.6315 | 57.8 | 50.7 | 44.6 | 25.452 |
| 500 | 21.6866 | 56.8 | 51.7 | 44.7 | 25.643 |
| 600 | 21.8014 | 54.9 | 53.7 | 44.8 | 25.990 |
| 700 | 21.9205 | 53.0 | 55.8 | 44.9 | 26.321 |
| 800 | 22.0457 | 51.0 | 58.0 | 45.0 | 26.658 |
| 900 | 22.1764 | 49.1 | 60.4 | 45.0 | 27.013 |
| 1000 | 22.3140 | 47.1 | 63.1 | 45.1 | 27.394 |

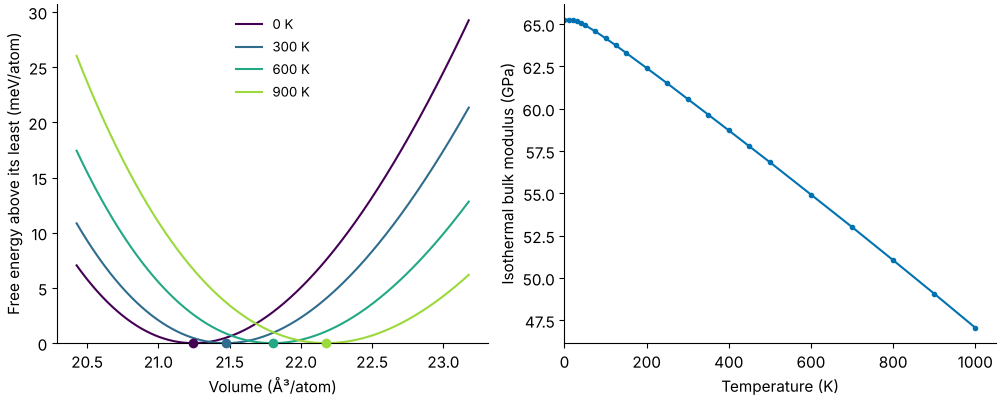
The fitted quasi-harmonic free energy of S2 against volume, each curve measured from its own lowest value, with a dot on each minimum that lies inside the range (left). The bulk modulus is the curvature at the minimum (right).

#### Error bars

The first-order calculation was repeated with a supercell of 840 atoms, a mesh of 8×6×2 and strains of ±1.0%. Its lowest mode is 0.38 THz. At 300 K the two runs give the following.

| Run | α along a (10⁻⁶/K) | along b | along c | α volume | γ = αBV/Cv | Static B (GPa) | Cp (J/(K mol of atoms)) | Entropy (J/(K mol of atoms)) |
| --- | --- | --- | --- | --- | --- | --- | --- | --- |
| Main | 13.06 | 13.67 | 17.08 | 43.81 | 1.53 | 66.08 | 24.59 | 40.33 |
| Repeated | 13.29 | 12.18 | 18.15 | 43.62 | 1.52 | 66.00 | 24.59 | 40.33 |

The fit over volume was repeated without an outer volume.

| Fit | B (GPa) | α volume (10⁻⁶/K) |
| --- | --- | --- |
| All volumes | 60.58 | 47.52 |
| Without the smallest | 61.19 | 47.52 |
| Without the largest | 60.09 | 48.05 |

| Value | Source | Arithmetic | Change |
| --- | --- | --- | --- |
| Volume expansion, first order (10⁻⁶/K) | supercell, mesh and strain | 43.62 − 43.81 | −0.19 |
| Volume expansion, first order (10⁻⁶/K) | the two theories | 47.52 − 43.81 | 3.71 |
| Volume expansion, quasi-harmonic over volume (10⁻⁶/K) | the two theories | 43.81 − 47.52 | −3.71 |
| Volume expansion, quasi-harmonic over volume (10⁻⁶/K) | the fit's range | 48.05 − 47.52 | 0.53 |
| Grüneisen parameter, αBV/Cv | supercell, mesh and strain | 1.52 − 1.53 | −0.01 |
| Grüneisen parameter, αBV/Cv | the two theories | 3.71 × 0.0350, which is BV/Cv in 10⁶ K | 0.13 |
| Cp (J/(K mol of atoms)) | supercell, mesh and strain | 24.59 − 24.59 | 0.00 |
| Cp (J/(K mol of atoms)) | the expansion's bar | 2 × 3.71/43.81 × 0.49, which is Cp − Cv | 0.08 |
| Vibrational entropy (J/(K mol of atoms)) | supercell, mesh and strain | 40.33 − 40.33 | 0.00 |
| Static bulk modulus (GPa) | supercell, mesh and strain | 66.00 − 66.08 | −0.08 |
| Bulk modulus, quasi-harmonic over volume (GPa) | the fit's range | 61.19 − 60.58 | 0.61 |

A value's bar is the root of the sum of the squares of its changes, and at least one in the last place that is printed.

### The polymorph's values

| At 300 K | Value | Error bar | The bar covers |
| --- | --- | --- | --- |
| Volume expansion, first order (10⁻⁶/K) | 43.8 | ±3.7 | supercell, mesh and strain; the two theories |
| Volume expansion, quasi-harmonic over volume (10⁻⁶/K) | 47.5 | ±3.7 | the two theories; the fit's range |
| Grüneisen parameter, αBV/Cv | 1.53 | ±0.13 | supercell, mesh and strain; the two theories |
| Cp (J/(K mol of atoms)) | 24.59 | ±0.08 | supercell, mesh and strain; the expansion's bar |
| Vibrational entropy (J/(K mol of atoms)) | 40.33 | ±0.01 | supercell, mesh and strain |
| Static bulk modulus (GPa) | 66.1 | ±0.1 | supercell, mesh and strain |
| Bulk modulus, quasi-harmonic over volume (GPa) | 60.6 | ±0.6 | the fit's range |
| Cp (J/(g K)) | 0.241 | ±0.001 | supercell, mesh and strain; the expansion's bar |
| Debye temperature of the hot limit, from the mean square frequency (K) | 251 | not calculated | nothing |

The linear expansion of S2 at 300 K, to first order and in 10⁻⁶/K, is:

| Run | Along a | Along b | Along c | Least principal value | Middle | Greatest |
| --- | --- | --- | --- | --- | --- | --- |
| Main | 13.1 | 13.7 | 17.1 | 13.1 | 13.7 | 17.1 |
| Repeated with other settings | 13.3 | 12.2 | 18.1 | 12.2 | 13.3 | 18.1 |

No bar covers anharmonicity beyond the quasi-harmonic level or the functional's error. Values above room temperature assume that the phase survives. The electrons' heat capacity is left out.

## Inelastic neutron scattering of polymorph S2

The phonons here are calculated in the learned interatomic potential that was used for the structure search.

A neutron that creates a phonon loses that phonon's energy, so the scattering at each momentum transfer Q maps the spectrum. For one mode of angular frequency ω and eigenvector e, the strength is |Σ b·exp(−Q·U·Q/2)·(Q·e)/√m|²·(n + 1)·ħ/(2ω). Σ runs over the primitive cell's N atoms, b is the natural element's coherent scattering length in pymatgen's table, U the atom's mean square displacement, m its mass and n the mode's occupation. The dynamical matrix is taken at Q with the atoms' positions in its phases, so e already holds the phase factor through which the atoms interfere. S(Q, E) is the sum of the strengths in an energy bin, averaged over the directions of Q, and divided by N and by the bin's width. Modes under 0.1 THz are left out.

### Polymorph S2

The phonons are the learned potential's, from a supercell of 2000 atoms. In each of 40 shells of Q, 0.25 1/Å thick, 100 vectors were drawn at random. The table gives S(Q, E) in thousandths of fm² per meV and atom, averaged over ranges of Q in 1/Å. Empty rows are skipped. Below the optical modes the scattering comes from few of the vectors, and is the least sure. Warming fills the low modes, but its thermal factor also weakens every one-phonon line, so the warm spectrum can lie under the cold one at high energies.

| Energy (meV) | 20 K, Q 0 to 2 | 20 K, Q 2 to 4 | 20 K, Q 4 to 6 | 20 K, Q 6 to 8 | 20 K, Q 8 to 10 | 300 K, Q 2 to 10 |
| --- | --- | --- | --- | --- | --- | --- |
| 0.0 to 0.8 | 0.1 | 0.0 | 0.4 | 2.6 | 0.3 | 5.5 |
| 0.8 to 1.6 | 0.1 | 4.5 | 6.2 | 47.3 | 51.4 | 180.2 |
| 1.6 to 2.4 | 0.2 | 7.5 | 10.9 | 23.5 | 58.1 | 144.2 |
| 2.4 to 3.1 | 0.2 | 11.2 | 26.4 | 35.3 | 76.8 | 189.4 |
| 3.1 to 3.9 | 0.4 | 11.1 | 29.9 | 42.6 | 80.1 | 176.5 |
| 3.9 to 4.7 | 1.1 | 22.4 | 59.2 | 99.2 | 165.0 | 272.3 |
| 4.7 to 5.5 | 3.2 | 45.9 | 129.9 | 216.7 | 329.4 | 458.7 |
| 5.5 to 6.3 | 3.4 | 60.2 | 152.7 | 271.8 | 409.7 | 533.9 |
| 6.3 to 7.1 | 2.6 | 44.3 | 110.5 | 222.5 | 310.5 | 400.1 |
| 7.1 to 7.8 | 3.0 | 52.3 | 139.9 | 249.0 | 369.7 | 450.9 |
| 7.8 to 8.6 | 3.5 | 63.2 | 149.1 | 285.8 | 455.5 | 497.5 |
| 8.6 to 9.4 | 3.8 | 53.8 | 134.9 | 253.2 | 382.6 | 408.8 |
| 9.4 to 10.2 | 3.0 | 40.4 | 109.7 | 195.3 | 297.7 | 300.9 |
| 10.2 to 11.0 | 3.4 | 45.1 | 121.8 | 222.9 | 326.9 | 323.9 |
| 11.0 to 11.8 | 4.2 | 55.0 | 145.7 | 267.9 | 400.7 | 366.5 |
| 11.8 to 12.5 | 4.5 | 61.6 | 166.3 | 304.5 | 447.4 | 396.3 |
| 12.5 to 13.3 | 3.6 | 39.9 | 104.7 | 192.7 | 296.4 | 256.7 |
| 13.3 to 14.1 | 3.5 | 39.2 | 104.9 | 192.7 | 298.4 | 248.0 |
| 14.1 to 14.9 | 6.0 | 51.4 | 132.6 | 243.2 | 364.4 | 290.3 |
| 14.9 to 15.7 | 4.8 | 41.5 | 110.4 | 202.1 | 309.6 | 243.3 |
| 15.7 to 16.5 | 4.0 | 36.0 | 93.1 | 166.0 | 260.4 | 202.5 |
| 16.5 to 17.2 | 3.4 | 27.4 | 68.2 | 128.4 | 197.2 | 152.1 |
| 17.2 to 18.0 | 3.2 | 21.3 | 55.2 | 107.1 | 157.4 | 117.4 |
| 18.0 to 18.8 | 4.7 | 31.9 | 84.8 | 158.0 | 241.8 | 170.5 |
| 18.8 to 19.6 | 4.3 | 26.3 | 65.8 | 118.5 | 185.8 | 128.5 |
| 19.6 to 20.4 | 5.9 | 27.7 | 75.5 | 144.0 | 222.8 | 141.9 |
| 20.4 to 21.2 | 5.8 | 25.5 | 69.8 | 130.1 | 202.7 | 126.5 |
| 21.2 to 21.9 | 4.4 | 21.8 | 53.1 | 99.5 | 160.3 | 101.3 |
| 21.9 to 22.7 | 4.7 | 18.4 | 48.2 | 89.0 | 147.2 | 85.9 |
| 22.7 to 23.5 | 5.5 | 23.2 | 57.3 | 117.6 | 178.4 | 103.7 |
| 23.5 to 24.3 | 4.0 | 15.1 | 40.3 | 69.9 | 116.1 | 69.6 |
| 24.3 to 25.1 | 2.5 | 9.0 | 24.8 | 46.6 | 73.3 | 45.9 |
| 25.1 to 25.9 | 4.4 | 15.8 | 43.4 | 80.8 | 123.3 | 75.8 |
| 25.9 to 26.6 | 2.7 | 9.7 | 26.7 | 51.2 | 75.5 | 46.8 |
| 26.6 to 27.4 | 2.7 | 9.7 | 27.9 | 49.0 | 78.7 | 47.3 |
| 27.4 to 28.2 | 3.0 | 10.6 | 27.7 | 55.2 | 96.0 | 50.2 |
| 28.2 to 29.0 | 1.2 | 2.9 | 8.7 | 15.3 | 23.4 | 13.4 |
| 29.0 to 29.8 | 0.8 | 1.9 | 5.6 | 10.1 | 15.6 | 8.8 |
| 29.8 to 30.6 | 0.2 | 0.4 | 1.5 | 2.6 | 6.4 | 2.9 |

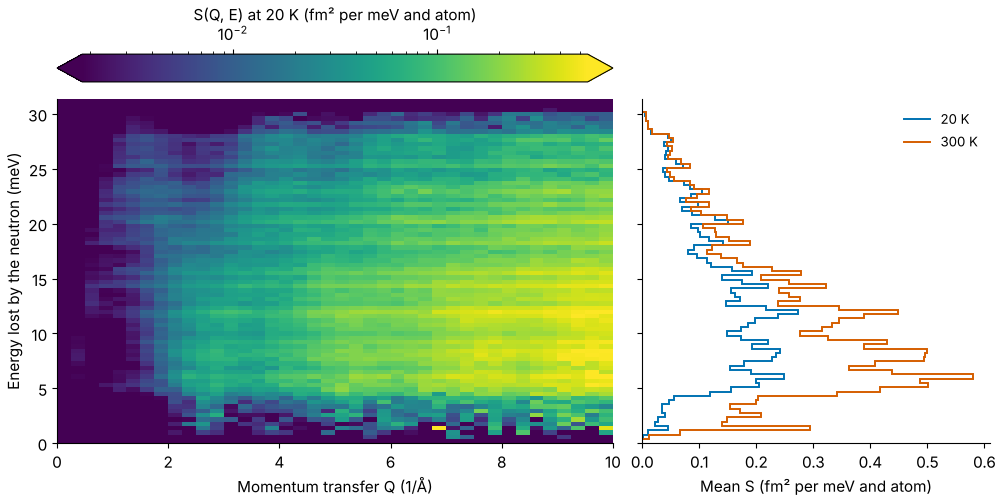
The coherent one-phonon scattering by a powder of S2 at 20 K (left, on a logarithmic scale), and its mean over Q from 2 to 10 1/Å at two temperatures (right). The speckle comes from sampling 100 vectors in each shell of Q.

These are the peaks of the mean spectrum at 20 K. A peak is a bin, 0.39 meV wide, that stands over three combined standard errors above the dip between it and any higher one. The search starts after the first bin that lies wholly above 0.1 THz, and at most the ten highest are listed.

| Energy (meV) | THz | S (fm² per meV and atom) | Standard error of S over ten batches of directions |
| --- | --- | --- | --- |
| 6.1 | 1.47 | 0.2483 | ±0.0037 |
| 8.4 | 2.04 | 0.2417 | ±0.0023 |
| 9.2 | 2.23 | 0.2206 | ±0.0034 |
| 12.0 | 2.89 | 0.2729 | ±0.0035 |
| 13.1 | 3.17 | 0.1707 | ±0.0039 |
| 14.3 | 3.46 | 0.2204 | ±0.0029 |
| 15.5 | 3.74 | 0.1917 | ±0.0024 |
| 18.2 | 4.41 | 0.1408 | ±0.0019 |
| 20.2 | 4.88 | 0.1499 | ±0.0021 |
| 22.9 | 5.54 | 0.1053 | ±0.0026 |

### Limits

The bars cover the sampling alone. Incoherent scattering, absorption, scattering by several phonons and the modes' widths are left out, as is which Q and E an instrument can reach.

## Powder patterns and thermal motion of polymorph S2

DFT here is VASP in r²SCAN+rVV10.

The phonons here are calculated in the learned interatomic potential that was used for the structure search.

A powder pattern is how a laboratory would recognise the phase. The lines' places follow from the cell by Bragg's law, λ = 2d sin θ, and their strengths from the structure factor F = Σ f·exp(−2π² g·U·g)·exp(2πi g·r), summed over the atoms. Here g is the reciprocal vector of length 1/d, r an atom's place, U its tensor of mean square displacements, and f its scattering strength. For X-rays f starts at the atomic number and falls with sin θ/λ, and for neutrons it's a fixed length, which doesn't grow with the atomic number. Both come from standard tables for neutral, natural atoms. The wavelength is set to λ = 1.5406 Å (copper Kα₁) throughout.

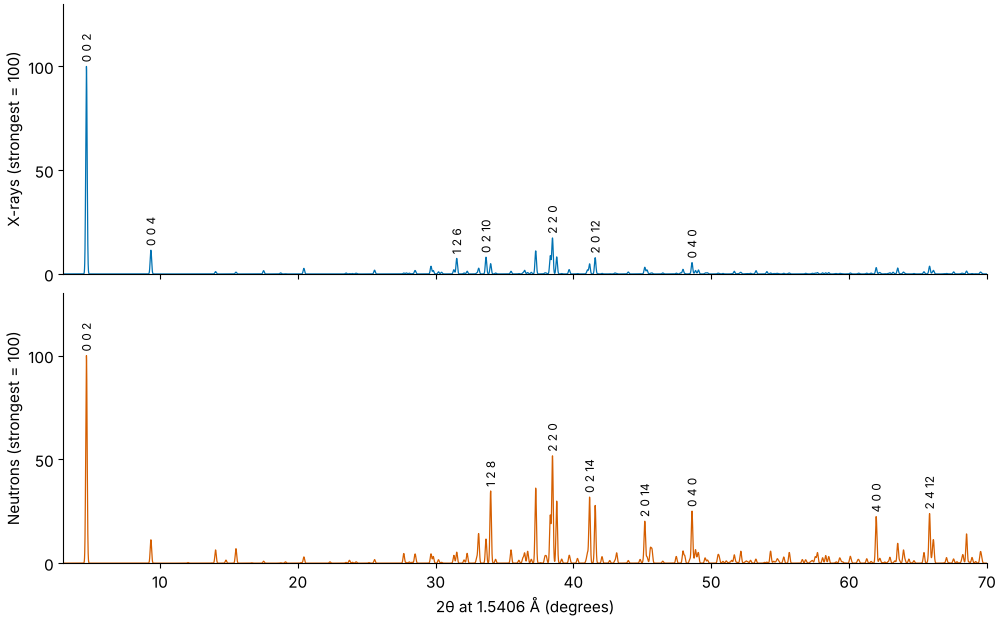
The calculated powder pattern of S2, for X-rays (top) and neutrons (bottom). Lines are given a full width of 0.12°, and some strong peaks are labelled, in the conventional cell of S2, by the reflection that adds the most at their top.

### Polymorph S2

DFT's static cell, in Amm2, has a = 5.960, b = 7.453 and c = 37.615 Å, with α = 90.0°, β = 90.0° and γ = 90.0°. The thermal strain comes from the learned potential's phonons in twelve strained cells. To first order it is the elastic compliance times Σ E·γ/V, where E is a mode's energy with its zero-point part, γ its Grüneisen tensor and V the volume. At 300 K that gives 0.42%, 0.44% and 0.54% along a, b and c. The cell then has a = 5.985, b = 7.486 and c = 37.819 Å, with α = 90.0°, β = 90.0° and γ = 90.0°, which is 1.4% larger in volume. The fractional coordinates are left as DFT's.

#### Thermal motion

An atom of mass m has U = Σ E·e·e*/(m·ω²), averaged over the mesh's wave vectors and summed over the branches, where E is a mode's energy with its zero-point part and e the atom's part of its eigenvector. These come from the learned potential's harmonic phonons, on a mesh of 12×10×4. A finite mesh misses a little of the longest waves' motion. At 300 K the distinct sites have the following, in Å², with B = 8π²U for the mean.

| Element and Wyckoff letter | x | y | z | Least U | Middle | Greatest | Mean U | B |
| --- | --- | --- | --- | --- | --- | --- | --- | --- |
| Ga d | 0.0000 | 0.3235 | 0.4626 | 0.0098 | 0.0108 | 0.0321 | 0.0176 | 1.39 |
| Ga b | 0.5000 | 0.5000 | 0.3673 | 0.0053 | 0.0063 | 0.0082 | 0.0066 | 0.52 |
| Ga f | 0.2210 | 0.2443 | 0.2535 | 0.0069 | 0.0085 | 0.0105 | 0.0086 | 0.68 |
| Ga e | 0.5000 | 0.2523 | 0.1654 | 0.0107 | 0.0107 | 0.0160 | 0.0125 | 0.98 |
| Ga e | 0.5000 | 0.2529 | 0.0565 | 0.0099 | 0.0124 | 0.0360 | 0.0194 | 1.53 |
| Ga f | 0.2817 | 0.2469 | 0.4080 | 0.0063 | 0.0081 | 0.0090 | 0.0078 | 0.62 |
| Ga b | 0.5000 | 0.5000 | 0.2167 | 0.0060 | 0.0085 | 0.0193 | 0.0113 | 0.89 |
| Ga f | 0.7647 | 0.3173 | 0.1118 | 0.0093 | 0.0112 | 0.0208 | 0.0138 | 1.09 |
| Ga a | 0.0000 | 0.5000 | 0.2960 | 0.0054 | 0.0060 | 0.0090 | 0.0068 | 0.53 |
| Ga a | 0.0000 | 0.0000 | 0.4434 | 0.0069 | 0.0106 | 0.0108 | 0.0094 | 0.74 |
| Ga b | 0.5000 | 0.0000 | 0.3654 | 0.0055 | 0.0062 | 0.0080 | 0.0066 | 0.52 |
| Ga b | 0.5000 | 0.0000 | 0.2163 | 0.0063 | 0.0107 | 0.0169 | 0.0113 | 0.89 |
| Ga a | 0.0000 | 0.0000 | 0.2965 | 0.0054 | 0.0064 | 0.0070 | 0.0063 | 0.49 |
| Ga b | 0.5000 | 0.0000 | 0.1079 | 0.0163 | 0.0202 | 0.0208 | 0.0191 | 1.51 |
| Ba a | 0.0000 | 0.5000 | 0.0370 | 0.0095 | 0.0114 | 0.0144 | 0.0118 | 0.93 |
| Ba b | 0.5000 | 0.5000 | 0.4744 | 0.0083 | 0.0090 | 0.0116 | 0.0096 | 0.76 |
| Ba a | 0.0000 | 0.5000 | 0.1857 | 0.0071 | 0.0087 | 0.0092 | 0.0083 | 0.66 |
| Ba a | 0.0000 | 0.0000 | 0.0540 | 0.0113 | 0.0118 | 0.0136 | 0.0122 | 0.97 |
| Ba b | 0.5000 | 0.0000 | 0.4757 | 0.0093 | 0.0110 | 0.0114 | 0.0106 | 0.83 |
| Ba a | 0.0000 | 0.0000 | 0.1743 | 0.0095 | 0.0101 | 0.0157 | 0.0118 | 0.93 |
| Ta f | 0.7501 | 0.2537 | 0.3313 | 0.0036 | 0.0047 | 0.0054 | 0.0045 | 0.36 |
| Ta a | 0.0000 | 0.5000 | 0.3777 | 0.0042 | 0.0054 | 0.0059 | 0.0052 | 0.41 |
| Ta b | 0.5000 | 0.5000 | 0.2868 | 0.0044 | 0.0046 | 0.0050 | 0.0047 | 0.37 |
| Ta a | 0.0000 | 0.0000 | 0.3730 | 0.0043 | 0.0044 | 0.0048 | 0.0045 | 0.36 |
| Ta b | 0.5000 | 0.0000 | 0.2879 | 0.0043 | 0.0047 | 0.0049 | 0.0046 | 0.37 |

| T (K) | Mean U of Ga | Mean U of Ba | Mean U of Ta |
| --- | --- | --- | --- |
| 0 | 0.0022 | 0.0016 | 0.0009 |
| 100 | 0.0043 | 0.0038 | 0.0017 |
| 200 | 0.0078 | 0.0072 | 0.0032 |
| 300 | 0.0114 | 0.0107 | 0.0046 |
| 400 | 0.0151 | 0.0142 | 0.0062 |
| 600 | 0.0226 | 0.0213 | 0.0092 |
| 900 | 0.0338 | 0.0319 | 0.0137 |

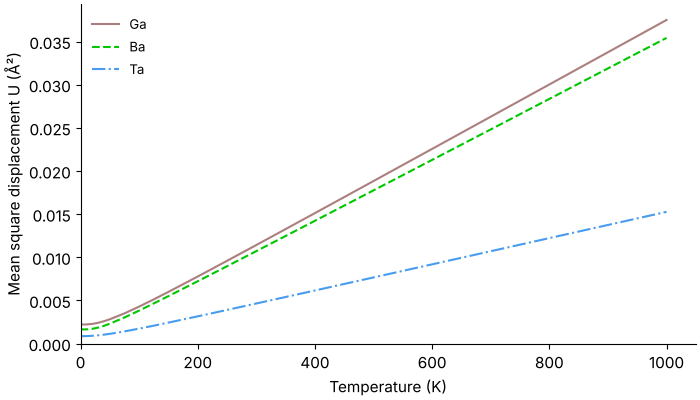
The harmonic mean square displacement along one direction in S2, averaged over directions and over each element's atoms. What remains at 0 K is zero-point motion.

#### The strongest X-ray line, worked through

For 0 0 2, d = 18.9093 Å, so 2θ = 4.67° and sin θ/λ = 0.0264 per Å. Each element's sum is over its atoms in the calculated cell of 40, and holds their phases and thermal factors.

| Element | f (electrons) | Sum, real part | Imaginary part |
| --- | --- | --- | --- |
| Ga | 30.79 | −2.137 | 0.313 |
| Ba | 55.49 | 2.301 | 1.995 |
| Ta | 72.61 | −3.862 | −6.314 |

Adding f times each sum gives |F| = 402.6 electrons. The line's strength is |F|² times the number of equivalent reflections, 2, times the Lorentz and polarisation factor (1 + cos²2θ)/(sin²θ·cos θ) = 1202.2. Neutrons have the same form without the factor 1 + cos²2θ.

#### Lines

From 2θ = 3.1° to 70°, 119 distinct reflections reach 1% of the strongest for X-rays or for neutrons. Reflections that overlap are listed apart.

| h k l | d (Å) | 2θ (°) | Equivalents | X-ray F (electrons) | X-ray strength (strongest = 100) | Neutron F (fm) | Neutron strength (strongest = 100) |
| --- | --- | --- | --- | --- | --- | --- | --- |
| 0 0 2 | 18.9093 | 4.67 | 2 | 402.6 | 100.0 | 43.7 | 100.0 |
| 0 0 4 | 9.4547 | 9.35 | 2 | 273.4 | 11.4 | 29.3 | 11.3 |
| 0 0 6 | 6.3031 | 14.04 | 2 | 129.7 | 1.1 | 33.0 | 6.4 |
| 1 0 0 | 5.9847 | 14.79 | 2 | 3.6 | 0.0 | 16.7 | 1.5 |
| 1 0 2 | 5.7058 | 15.52 | 4 | 89.2 | 0.9 | 27.0 | 7.0 |
| 1 0 4 | 5.0568 | 17.52 | 4 | 136.0 | 1.6 | 11.1 | 0.9 |
| 1 0 6 | 4.3400 | 20.45 | 4 | 208.1 | 2.7 | 23.2 | 3.0 |
| 0 2 0 | 3.7431 | 23.75 | 2 | 80.2 | 0.1 | 25.6 | 1.4 |
| 0 2 4 | 3.4802 | 25.57 | 4 | 216.0 | 1.8 | 21.8 | 1.7 |
| 0 2 6 | 3.2184 | 27.70 | 4 | 115.5 | 0.4 | 38.6 | 4.6 |
| 1 2 2 | 3.1297 | 28.50 | 8 | 132.3 | 1.1 | 21.4 | 2.7 |
| 0 1 11 | 3.1243 | 28.55 | 4 | 144.9 | 0.6 | 24.5 | 1.8 |
| 1 2 4 | 3.0085 | 29.67 | 8 | 255.4 | 3.7 | 28.6 | 4.5 |
| 2 0 0 | 2.9924 | 29.83 | 2 | 341.0 | 1.6 | 48.5 | 3.2 |
| 2 0 2 | 2.9556 | 30.21 | 4 | 194.6 | 1.0 | 25.0 | 1.7 |
| 2 0 4 | 2.8529 | 31.33 | 4 | 282.6 | 2.0 | 39.0 | 3.8 |
| 1 2 6 | 2.8345 | 31.54 | 8 | 387.6 | 7.5 | 32.9 | 5.3 |
| 1 0 12 | 2.7885 | 32.07 | 4 | 140.4 | 0.5 | 25.6 | 1.5 |
| 2 1 1 | 2.7711 | 32.28 | 8 | 67.8 | 0.2 | 18.3 | 1.6 |
| 1 1 11 | 2.7696 | 32.30 | 8 | 153.2 | 1.1 | 26.2 | 3.2 |
| 2 1 3 | 2.7135 | 32.98 | 8 | 82.7 | 0.3 | 21.2 | 2.0 |
| 2 0 6 | 2.7032 | 33.11 | 4 | 161.9 | 0.6 | 58.0 | 7.5 |
| 0 0 14 | 2.7013 | 33.14 | 2 | 446.4 | 2.2 | 79.8 | 7.1 |
| 0 2 10 | 2.6604 | 33.66 | 4 | 610.3 | 8.1 | 73.3 | 11.6 |
| 1 2 8 | 2.6348 | 34.00 | 8 | 342.2 | 5.0 | 90.6 | 34.8 |
| 2 1 5 | 2.6082 | 34.36 | 8 | 103.2 | 0.4 | 21.1 | 1.9 |
| 2 0 8 | 2.5284 | 35.48 | 4 | 258.0 | 1.3 | 57.0 | 6.4 |
| 0 3 1 | 2.4900 | 36.04 | 4 | 102.5 | 0.2 | 27.0 | 1.4 |
| 2 1 7 | 2.4710 | 36.33 | 8 | 58.1 | 0.1 | 18.2 | 1.2 |
| 1 1 13 | 2.4699 | 36.34 | 8 | 99.2 | 0.4 | 18.2 | 1.2 |
| 1 0 14 | 2.4621 | 36.46 | 4 | 308.8 | 1.7 | 51.0 | 4.9 |
| 0 3 3 | 2.4479 | 36.68 | 4 | 193.4 | 0.7 | 55.7 | 5.7 |
| 1 2 10 | 2.4310 | 36.95 | 8 | 149.4 | 0.8 | 22.6 | 1.9 |
| 0 2 12 | 2.4108 | 37.27 | 4 | 801.2 | 11.1 | 142.0 | 36.2 |
| 0 3 5 | 2.3697 | 37.94 | 4 | 170.8 | 0.5 | 41.8 | 3.0 |
| 0 0 16 | 2.3637 | 38.04 | 2 | 209.2 | 0.4 | 59.2 | 3.0 |
| 2 0 10 | 2.3466 | 38.33 | 4 | 730.4 | 8.7 | 115.7 | 22.8 |
| 2 2 0 | 2.3373 | 38.49 | 4 | 1034.3 | 17.3 | 174.5 | 51.5 |
| 2 2 2 | 2.3196 | 38.79 | 8 | 505.4 | 8.1 | 92.6 | 28.6 |
| 2 1 9 | 2.3177 | 38.82 | 8 | 62.1 | 0.1 | 22.0 | 1.6 |
| 1 3 1 | 2.2989 | 39.15 | 8 | 79.9 | 0.2 | 24.4 | 2.0 |
| 2 2 4 | 2.2690 | 39.69 | 8 | 258.9 | 2.0 | 31.3 | 3.1 |
| 1 3 3 | 2.2657 | 39.75 | 8 | 69.9 | 0.1 | 18.1 | 1.0 |
| 1 2 12 | 2.2362 | 40.30 | 8 | 77.6 | 0.2 | 27.0 | 2.3 |
| 1 3 5 | 2.2033 | 40.93 | 8 | 60.9 | 0.1 | 18.5 | 1.0 |
| 1 0 16 | 2.1984 | 41.02 | 4 | 364.8 | 1.9 | 55.8 | 4.7 |
| 2 2 6 | 2.1915 | 41.16 | 8 | 83.6 | 0.2 | 35.8 | 3.9 |
| 0 2 14 | 2.1905 | 41.18 | 4 | 580.8 | 4.7 | 137.1 | 28.2 |
| 2 0 12 | 2.1700 | 41.58 | 4 | 758.9 | 7.8 | 137.4 | 27.8 |
| 0 3 9 | 2.1456 | 42.08 | 4 | 144.5 | 0.3 | 46.6 | 3.1 |
| 1 3 7 | 2.1187 | 42.64 | 8 | 64.6 | 0.1 | 21.2 | 1.3 |
| 0 0 18 | 2.1010 | 43.02 | 2 | 274.1 | 0.5 | 41.8 | 1.2 |
| 2 2 8 | 2.0952 | 43.14 | 8 | 94.3 | 0.2 | 42.2 | 4.9 |
| 1 2 14 | 2.0570 | 43.98 | 8 | 197.9 | 0.9 | 21.8 | 1.3 |
| 0 3 11 | 2.0195 | 44.84 | 4 | 67.3 | 0.1 | 31.9 | 1.3 |
| 2 0 14 | 2.0051 | 45.18 | 4 | 532.1 | 3.2 | 125.4 | 20.0 |
| 0 2 16 | 1.9985 | 45.34 | 4 | 414.8 | 1.9 | 47.8 | 2.9 |
| 2 2 10 | 1.9882 | 45.59 | 8 | 110.3 | 0.3 | 52.3 | 6.9 |
| 3 0 2 | 1.9839 | 45.69 | 4 | 193.6 | 0.4 | 64.0 | 5.1 |
| 1 0 18 | 1.9824 | 45.73 | 4 | 90.6 | 0.1 | 36.1 | 1.6 |
| 2 3 1 | 1.9140 | 47.46 | 8 | 96.6 | 0.2 | 32.6 | 2.5 |
| 1 2 16 | 1.8956 | 47.95 | 8 | 332.6 | 2.2 | 49.0 | 5.5 |
| 0 0 20 | 1.8909 | 48.08 | 2 | 189.4 | 0.2 | 77.7 | 3.5 |
| 2 2 12 | 1.8773 | 48.45 | 8 | 82.7 | 0.1 | 28.0 | 1.8 |
| 0 4 0 | 1.8715 | 48.61 | 2 | 1069.2 | 5.5 | 210.8 | 25.0 |
| 2 1 15 | 1.8672 | 48.73 | 8 | 80.9 | 0.1 | 25.5 | 1.5 |
| 0 4 2 | 1.8624 | 48.86 | 4 | 418.5 | 1.7 | 75.7 | 6.4 |
| 2 3 5 | 1.8577 | 48.99 | 8 | 88.3 | 0.1 | 30.7 | 2.1 |
| 2 0 16 | 1.8548 | 49.08 | 4 | 448.9 | 1.9 | 63.5 | 4.5 |
| 3 0 8 | 1.8380 | 49.56 | 4 | 157.2 | 0.2 | 46.7 | 2.4 |
| 2 3 7 | 1.8062 | 50.49 | 8 | 85.0 | 0.1 | 30.9 | 2.0 |
| 1 3 13 | 1.8058 | 50.50 | 8 | 113.3 | 0.2 | 26.4 | 1.5 |
| 1 0 20 | 1.8031 | 50.58 | 4 | 109.7 | 0.1 | 49.1 | 2.5 |
| 1 4 0 | 1.7862 | 51.09 | 4 | 53.9 | 0.0 | 32.5 | 1.1 |
| 0 3 15 | 1.7736 | 51.48 | 4 | 106.5 | 0.1 | 36.2 | 1.3 |
| 2 2 14 | 1.7675 | 51.67 | 8 | 278.5 | 1.3 | 44.0 | 3.9 |
| 3 2 2 | 1.7529 | 52.14 | 8 | 158.5 | 0.4 | 42.6 | 3.6 |
| 1 2 18 | 1.7519 | 52.17 | 8 | 136.3 | 0.3 | 32.0 | 2.0 |
| 3 2 4 | 1.7307 | 52.86 | 8 | 142.5 | 0.3 | 26.5 | 1.4 |
| 0 0 22 | 1.7190 | 53.24 | 2 | 433.7 | 0.7 | 60.6 | 1.8 |
| 3 2 6 | 1.6956 | 54.04 | 8 | 275.2 | 1.1 | 16.2 | 0.5 |
| 0 2 20 | 1.6878 | 54.31 | 4 | 251.1 | 0.5 | 78.3 | 5.7 |
| 2 3 11 | 1.6739 | 54.80 | 8 | 136.4 | 0.3 | 33.1 | 2.0 |
| 0 3 17 | 1.6605 | 55.28 | 4 | 192.9 | 0.3 | 51.1 | 2.4 |
| 3 2 8 | 1.6498 | 55.67 | 8 | 175.0 | 0.4 | 53.5 | 5.1 |
| 1 2 20 | 1.6244 | 56.61 | 8 | 51.1 | 0.0 | 31.4 | 1.7 |
| 2 1 19 | 1.6181 | 56.86 | 8 | 150.1 | 0.3 | 30.4 | 1.6 |
| 2 3 13 | 1.6004 | 57.54 | 8 | 144.8 | 0.3 | 37.5 | 2.4 |
| 3 2 10 | 1.5960 | 57.72 | 8 | 219.7 | 0.6 | 53.8 | 4.9 |
| 2 4 0 | 1.5867 | 58.09 | 4 | 288.9 | 0.5 | 55.7 | 2.6 |
| 2 4 2 | 1.5812 | 58.31 | 8 | 208.3 | 0.5 | 46.8 | 3.7 |
| 0 0 24 | 1.5758 | 58.53 | 2 | 450.1 | 0.6 | 87.2 | 3.2 |
| 3 3 1 | 1.5569 | 59.31 | 8 | 80.9 | 0.1 | 28.8 | 1.4 |
| 0 3 19 | 1.5561 | 59.34 | 4 | 175.7 | 0.2 | 39.0 | 1.2 |
| 2 4 6 | 1.5387 | 60.08 | 8 | 75.1 | 0.1 | 35.7 | 2.0 |
| 2 1 21 | 1.5112 | 61.29 | 8 | 133.5 | 0.2 | 35.4 | 1.9 |
| 3 3 7 | 1.4972 | 61.93 | 8 | 72.1 | 0.1 | 26.8 | 1.1 |
| 4 0 0 | 1.4962 | 61.97 | 2 | 1046.1 | 3.0 | 237.9 | 21.6 |
| 4 0 2 | 1.4915 | 62.19 | 4 | 282.7 | 0.4 | 38.6 | 1.1 |
| 1 4 14 | 1.4900 | 62.26 | 8 | 198.7 | 0.4 | 31.0 | 1.5 |
| 3 2 14 | 1.4749 | 62.97 | 8 | 232.8 | 0.6 | 43.5 | 2.8 |
| 2 4 10 | 1.4632 | 63.53 | 8 | 522.0 | 2.8 | 80.3 | 9.5 |
| 0 0 26 | 1.4546 | 63.95 | 2 | 569.9 | 0.8 | 129.4 | 6.1 |
| 0 2 24 | 1.4523 | 64.06 | 4 | 195.3 | 0.2 | 45.1 | 1.5 |
| 3 0 18 | 1.4467 | 64.34 | 4 | 74.0 | 0.0 | 52.0 | 2.0 |
| 1 1 25 | 1.4393 | 64.72 | 8 | 144.5 | 0.2 | 28.5 | 1.2 |
| 1 4 16 | 1.4251 | 65.44 | 8 | 324.3 | 1.0 | 59.7 | 5.0 |
| 2 4 12 | 1.4172 | 65.85 | 8 | 619.3 | 3.7 | 130.0 | 23.6 |
| 1 0 26 | 1.4134 | 66.05 | 4 | 320.8 | 0.5 | 68.2 | 3.2 |
| 3 2 16 | 1.4119 | 66.13 | 8 | 391.1 | 1.5 | 84.5 | 9.9 |
| 2 0 24 | 1.3943 | 67.07 | 4 | 229.3 | 0.2 | 62.6 | 2.7 |
| 2 2 22 | 1.3848 | 67.59 | 8 | 313.1 | 0.9 | 30.5 | 1.3 |
| 3 3 13 | 1.3736 | 68.22 | 8 | 114.9 | 0.1 | 32.9 | 1.4 |
| 3 0 20 | 1.3724 | 68.29 | 4 | 85.4 | 0.0 | 45.4 | 1.4 |
| 2 4 14 | 1.3682 | 68.53 | 8 | 394.1 | 1.4 | 103.2 | 14.1 |
| 3 4 2 | 1.3614 | 68.92 | 8 | 103.1 | 0.1 | 39.7 | 2.1 |
| 3 4 4 | 1.3509 | 69.53 | 8 | 205.0 | 0.4 | 30.6 | 1.2 |
| 0 0 28 | 1.3507 | 69.54 | 2 | 451.1 | 0.4 | 103.1 | 3.4 |
| 3 2 18 | 1.3494 | 69.62 | 8 | 162.1 | 0.2 | 33.3 | 1.4 |

### Limits

Texture, absorption, anomalous scattering and diffuse scattering are left out.

## Local structure and the atoms' vibrations of polymorph S2

The phonons here are calculated in the learned interatomic potential that was used for the structure search.

Total scattering and X-ray absorption fine structure see distances between atoms, blurred by vibration. Neighbours tend to move together, so the blur is less than their separate motions would give. For two atoms joined by the unit vector d, the mean square relative displacement is σ² = d·U₁·d + d·U₂·d − 2⟨(d·u₁)(d·u₂)⟩, where U is an atom's own mean square displacement and the last term is summed over all the phonons with their phases.

### Polymorph S2

The phonons are the learned potential's, from a supercell of 2000 atoms and a mesh of 12×10×4 wave vectors. Distances are those of its static structure, with no thermal expansion.

#### Near contacts

Each row is a set of contacts that symmetry makes equal, in the first shell of its two elements. Two elements are listed if their shortest distance is within 1.25 times the larger of their nearest-neighbour distances. A shell ends at the widest gap in their distances that begins within 1.35 times the shortest. σ² is in Å². The last column is the share of the two atoms' separate motion at 300 K that their moving together removes.

| Pair | Length (Å) | In the primitive cell | σ² at 20 K | σ² at 100 K | σ² at 200 K | σ² at 300 K | σ² at 450 K | σ² at 600 K | Correlation |
| --- | --- | --- | --- | --- | --- | --- | --- | --- | --- |
| Ga–Ga | 2.564 | 2 | 0.0026 | 0.0032 | 0.0050 | 0.0070 | 0.0102 | 0.0134 | 67% |
| Ga–Ga | 2.627 | 2 | 0.0026 | 0.0033 | 0.0050 | 0.0071 | 0.0103 | 0.0136 | 54% |
| Ga–Ga | 2.637 | 4 | 0.0030 | 0.0038 | 0.0060 | 0.0085 | 0.0125 | 0.0165 | 59% |
| Ga–Ga | 2.639 | 2 | 0.0033 | 0.0045 | 0.0075 | 0.0108 | 0.0158 | 0.0210 | 59% |
| Ga–Ga | 2.666 | 4 | 0.0031 | 0.0039 | 0.0063 | 0.0090 | 0.0132 | 0.0174 | 60% |
| Ga–Ga | 2.681 | 2 | 0.0029 | 0.0037 | 0.0059 | 0.0083 | 0.0122 | 0.0161 | 50% |
| Ga–Ga | 2.686 | 2 | 0.0035 | 0.0049 | 0.0083 | 0.0119 | 0.0176 | 0.0233 | 52% |
| Ga–Ga | 2.687 | 1 | 0.0034 | 0.0052 | 0.0088 | 0.0128 | 0.0188 | 0.0249 | 58% |
| Ga–Ga | 2.714 | 4 | 0.0035 | 0.0052 | 0.0089 | 0.0129 | 0.0191 | 0.0253 | 50% |
| Ga–Ga | 2.765 | 2 | 0.0039 | 0.0062 | 0.0108 | 0.0157 | 0.0232 | 0.0308 | 39% |
| Ga–Ga | 2.777 | 2 | 0.0043 | 0.0066 | 0.0116 | 0.0170 | 0.0251 | 0.0334 | 55% |
| Ga–Ga | 2.802 | 2 | 0.0043 | 0.0070 | 0.0123 | 0.0180 | 0.0267 | 0.0354 | 55% |
| Ga–Ga | 2.803 | 4 | 0.0031 | 0.0041 | 0.0067 | 0.0096 | 0.0141 | 0.0186 | 34% |
| Ga–Ga | 2.812 | 4 | 0.0031 | 0.0043 | 0.0070 | 0.0101 | 0.0148 | 0.0196 | 34% |
| Ga–Ga | 2.841 | 4 | 0.0032 | 0.0044 | 0.0072 | 0.0103 | 0.0151 | 0.0200 | 32% |
| Ga–Ga | 2.842 | 4 | 0.0038 | 0.0057 | 0.0097 | 0.0141 | 0.0209 | 0.0277 | 36% |
| Ga–Ga | 2.844 | 4 | 0.0036 | 0.0055 | 0.0095 | 0.0138 | 0.0204 | 0.0271 | 24% |
| Ga–Ga | 2.865 | 4 | 0.0038 | 0.0060 | 0.0103 | 0.0151 | 0.0223 | 0.0295 | 31% |
| Ga–Ga | 2.886 | 4 | 0.0034 | 0.0049 | 0.0083 | 0.0119 | 0.0176 | 0.0233 | 29% |
| Ga–Ga | 2.899 | 4 | 0.0047 | 0.0085 | 0.0153 | 0.0225 | 0.0334 | 0.0444 | 28% |
| Ga–Ga | 2.975 | 2 | 0.0051 | 0.0097 | 0.0178 | 0.0262 | 0.0390 | 0.0519 | 19% |
| Ba–Ga | 3.185 | 2 | 0.0027 | 0.0039 | 0.0065 | 0.0094 | 0.0139 | 0.0184 | 55% |
| Ba–Ga | 3.200 | 2 | 0.0026 | 0.0035 | 0.0058 | 0.0083 | 0.0123 | 0.0162 | 46% |
| Ba–Ga | 3.290 | 4 | 0.0029 | 0.0044 | 0.0076 | 0.0111 | 0.0164 | 0.0218 | 43% |
| Ba–Ga | 3.348 | 2 | 0.0030 | 0.0047 | 0.0081 | 0.0118 | 0.0174 | 0.0231 | 43% |
| Ba–Ga | 3.369 | 4 | 0.0028 | 0.0043 | 0.0074 | 0.0107 | 0.0158 | 0.0210 | 37% |
| Ba–Ga | 3.387 | 4 | 0.0029 | 0.0045 | 0.0078 | 0.0114 | 0.0168 | 0.0223 | 35% |
| Ba–Ga | 3.390 | 4 | 0.0030 | 0.0047 | 0.0082 | 0.0119 | 0.0177 | 0.0234 | 35% |
| Ba–Ga | 3.419 | 4 | 0.0033 | 0.0055 | 0.0098 | 0.0144 | 0.0214 | 0.0284 | 34% |
| Ba–Ga | 3.440 | 4 | 0.0029 | 0.0043 | 0.0074 | 0.0108 | 0.0159 | 0.0211 | 32% |
| Ba–Ga | 3.468 | 1 | 0.0029 | 0.0046 | 0.0081 | 0.0118 | 0.0175 | 0.0232 | 28% |
| Ba–Ga | 3.504 | 4 | 0.0037 | 0.0065 | 0.0117 | 0.0171 | 0.0255 | 0.0338 | 36% |
| Ba–Ga | 3.507 | 2 | 0.0036 | 0.0066 | 0.0119 | 0.0175 | 0.0260 | 0.0346 | 29% |
| Ba–Ga | 3.527 | 4 | 0.0041 | 0.0078 | 0.0144 | 0.0212 | 0.0315 | 0.0419 | 29% |
| Ba–Ga | 3.556 | 2 | 0.0043 | 0.0081 | 0.0150 | 0.0221 | 0.0330 | 0.0438 | 34% |
| Ba–Ga | 3.573 | 4 | 0.0034 | 0.0057 | 0.0102 | 0.0150 | 0.0222 | 0.0295 | 25% |
| Ba–Ga | 3.578 | 4 | 0.0035 | 0.0060 | 0.0109 | 0.0159 | 0.0236 | 0.0314 | 27% |
| Ba–Ga | 3.611 | 4 | 0.0045 | 0.0093 | 0.0173 | 0.0256 | 0.0382 | 0.0508 | 22% |
| Ba–Ga | 3.644 | 4 | 0.0042 | 0.0084 | 0.0155 | 0.0228 | 0.0340 | 0.0452 | 23% |
| Ba–Ga | 3.665 | 2 | 0.0043 | 0.0087 | 0.0161 | 0.0238 | 0.0355 | 0.0472 | 22% |
| Ba–Ga | 3.666 | 2 | 0.0043 | 0.0089 | 0.0166 | 0.0245 | 0.0365 | 0.0485 | 19% |
| Ba–Ga | 3.682 | 2 | 0.0055 | 0.0128 | 0.0244 | 0.0362 | 0.0541 | 0.0720 | 15% |
| Ba–Ga | 3.715 | 4 | 0.0037 | 0.0068 | 0.0124 | 0.0183 | 0.0272 | 0.0362 | 17% |
| Ba–Ga | 3.882 | 4 | 0.0043 | 0.0090 | 0.0168 | 0.0249 | 0.0371 | 0.0494 | 1% |
| Ba–Ga | 3.914 | 2 | 0.0050 | 0.0109 | 0.0206 | 0.0306 | 0.0456 | 0.0607 | 6% |
| Ba–Ga | 4.020 | 1 | 0.0036 | 0.0067 | 0.0121 | 0.0178 | 0.0265 | 0.0352 | 10% |
| Ba–Ga | 4.097 | 1 | 0.0034 | 0.0058 | 0.0104 | 0.0153 | 0.0227 | 0.0302 | 12% |
| Ba–Ga | 4.173 | 1 | 0.0034 | 0.0059 | 0.0105 | 0.0154 | 0.0229 | 0.0304 | 13% |
| Ta–Ga | 2.620 | 1 | 0.0016 | 0.0019 | 0.0028 | 0.0039 | 0.0056 | 0.0074 | 62% |
| Ta–Ga | 2.641 | 1 | 0.0017 | 0.0020 | 0.0030 | 0.0042 | 0.0061 | 0.0081 | 62% |
| Ta–Ga | 2.686 | 1 | 0.0018 | 0.0022 | 0.0034 | 0.0048 | 0.0070 | 0.0092 | 54% |
| Ta–Ga | 2.707 | 4 | 0.0018 | 0.0021 | 0.0032 | 0.0045 | 0.0065 | 0.0085 | 59% |
| Ta–Ga | 2.734 | 4 | 0.0018 | 0.0022 | 0.0033 | 0.0047 | 0.0068 | 0.0090 | 57% |
| Ta–Ga | 2.743 | 4 | 0.0018 | 0.0022 | 0.0034 | 0.0048 | 0.0070 | 0.0093 | 55% |
| Ta–Ga | 2.745 | 4 | 0.0018 | 0.0022 | 0.0034 | 0.0048 | 0.0069 | 0.0092 | 55% |
| Ta–Ga | 2.774 | 4 | 0.0020 | 0.0026 | 0.0040 | 0.0057 | 0.0084 | 0.0111 | 53% |
| Ta–Ga | 2.800 | 4 | 0.0021 | 0.0027 | 0.0044 | 0.0062 | 0.0091 | 0.0120 | 48% |
| Ta–Ga | 2.828 | 4 | 0.0022 | 0.0028 | 0.0045 | 0.0065 | 0.0095 | 0.0126 | 45% |
| Ta–Ga | 2.844 | 4 | 0.0023 | 0.0031 | 0.0051 | 0.0074 | 0.0108 | 0.0143 | 43% |
| Ta–Ga | 2.844 | 1 | 0.0021 | 0.0028 | 0.0045 | 0.0064 | 0.0094 | 0.0125 | 43% |
| Ta–Ga | 2.884 | 4 | 0.0021 | 0.0028 | 0.0046 | 0.0066 | 0.0097 | 0.0128 | 44% |
| Ta–Ga | 2.893 | 1 | 0.0023 | 0.0032 | 0.0054 | 0.0077 | 0.0114 | 0.0150 | 37% |
| Ta–Ga | 2.946 | 4 | 0.0024 | 0.0034 | 0.0056 | 0.0081 | 0.0119 | 0.0158 | 40% |
| Ta–Ga | 2.973 | 1 | 0.0024 | 0.0036 | 0.0061 | 0.0088 | 0.0129 | 0.0171 | 30% |
| Ta–Ga | 2.995 | 2 | 0.0023 | 0.0032 | 0.0054 | 0.0077 | 0.0114 | 0.0151 | 28% |
| Ta–Ga | 3.000 | 2 | 0.0023 | 0.0034 | 0.0056 | 0.0081 | 0.0119 | 0.0158 | 27% |
| Ta–Ga | 3.001 | 2 | 0.0023 | 0.0032 | 0.0053 | 0.0076 | 0.0112 | 0.0148 | 28% |
| Ta–Ga | 3.011 | 2 | 0.0023 | 0.0032 | 0.0054 | 0.0077 | 0.0114 | 0.0151 | 27% |
| Ta–Ga | 3.044 | 1 | 0.0027 | 0.0042 | 0.0074 | 0.0107 | 0.0158 | 0.0210 | 28% |
| Ta–Ga | 3.447 | 2 | 0.0054 | 0.0133 | 0.0253 | 0.0377 | 0.0563 | 0.0750 | 0% |
| Ba–Ba | 3.784 | 2 | 0.0029 | 0.0057 | 0.0105 | 0.0155 | 0.0230 | 0.0306 | 27% |
| Ba–Ba | 3.802 | 2 | 0.0028 | 0.0052 | 0.0095 | 0.0140 | 0.0208 | 0.0277 | 31% |
| Ba–Ba | 3.825 | 2 | 0.0028 | 0.0050 | 0.0092 | 0.0136 | 0.0203 | 0.0270 | 30% |
| Ba–Ba | 3.861 | 2 | 0.0031 | 0.0062 | 0.0116 | 0.0172 | 0.0256 | 0.0340 | 33% |
| Ba–Ba | 4.238 | 2 | 0.0032 | 0.0066 | 0.0123 | 0.0182 | 0.0271 | 0.0360 | 20% |
| Ba–Ba | 4.485 | 1 | 0.0037 | 0.0083 | 0.0157 | 0.0233 | 0.0348 | 0.0464 | 15% |
| Ta–Ta | 2.899 | 4 | 0.0013 | 0.0019 | 0.0032 | 0.0046 | 0.0067 | 0.0089 | 51% |
| Ta–Ta | 2.911 | 4 | 0.0014 | 0.0020 | 0.0033 | 0.0048 | 0.0070 | 0.0093 | 49% |
| Ta–Ta | 2.942 | 4 | 0.0014 | 0.0021 | 0.0035 | 0.0051 | 0.0076 | 0.0100 | 47% |
| Ta–Ta | 2.965 | 2 | 0.0013 | 0.0019 | 0.0032 | 0.0046 | 0.0068 | 0.0090 | 38% |
| Ta–Ta | 2.972 | 4 | 0.0015 | 0.0023 | 0.0041 | 0.0059 | 0.0087 | 0.0116 | 43% |
| Ta–Ta | 2.989 | 2 | 0.0014 | 0.0019 | 0.0033 | 0.0047 | 0.0069 | 0.0092 | 36% |

Where a shell is narrow, a measurement sees its thermal σ² and the static variance of its lengths added together. By kind, and split at any gap of over 0.2 Å, these are:

| Pair | Contacts in the primitive cell | Mean length (Å) | Static variance (Å²) | Thermal σ² at 20 K (Å²) | At 300 K | Range of lengths (Å) | Range of σ² at 300 K |
| --- | --- | --- | --- | --- | --- | --- | --- |
| Ga–Ga | 63 | 2.777 | 0.0101 | 0.0035 | 0.0128 | 2.564 to 2.975 | 0.0070 to 0.0262 |
| Ba–Ga | 78 | 3.545 | 0.0411 | 0.0036 | 0.0174 | 3.185 to 4.173 | 0.0083 to 0.0362 |
| Ta–Ga from 2.62 Å | 55 | 2.832 | 0.0117 | 0.0021 | 0.0063 | 2.620 to 3.044 | 0.0039 to 0.0107 |
| Ta–Ga from 3.45 Å | 2 | 3.447 | 0.0000 | 0.0054 | 0.0377 | 3.447 to 3.447 | 0.0377 to 0.0377 |
| Ba–Ba from 3.78 Å | 8 | 3.818 | 0.0008 | 0.0029 | 0.0151 | 3.784 to 3.861 | 0.0136 to 0.0172 |
| Ba–Ba from 4.24 Å | 2 | 4.238 | 0.0000 | 0.0032 | 0.0182 | 4.238 to 4.238 | 0.0182 to 0.0182 |
| Ba–Ba from 4.49 Å | 1 | 4.485 | 0.0000 | 0.0037 | 0.0233 | 4.485 to 4.485 | 0.0233 to 0.0233 |
| Ta–Ta | 20 | 2.940 | 0.0010 | 0.0014 | 0.0050 | 2.899 to 2.989 | 0.0046 to 0.0059 |

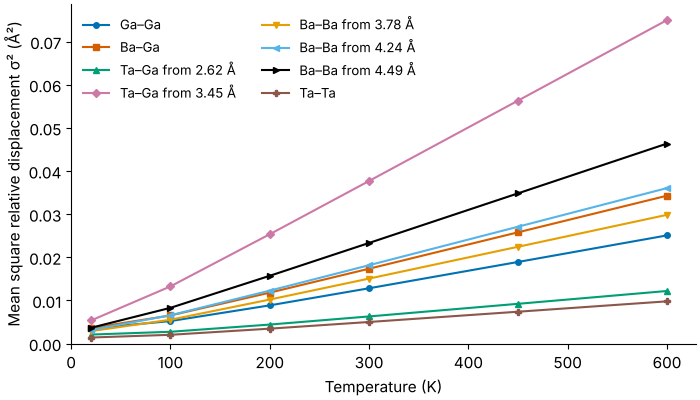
The mean σ² of each kind of near contact in S2. A stiff bond has a small value that rises slowly.

#### Pair distribution

Every pair within 13.5 Å adds a Gaussian of variance σ² at its distance. With ρᵢⱼ(r) the pairs of two elements per Å and per atom, each counted from both of its atoms, ρ the atoms per Å³ and w an element's weight, G(r) = Σ wᵢ·wⱼ·ρᵢⱼ(r)/(⟨w⟩²·r) − 4πr·ρ. Here ρ = 1/21.167. For X-rays w is taken as the atomic number, and for neutrons it is the natural element's scattering length in pymatgen's table. At 300 K, in 1/Å²:

| r (Å) | X-rays | neutrons |
| --- | --- | --- |
| 1.20 | −0.71 | −0.71 |
| 1.30 | −0.77 | −0.77 |
| 1.40 | −0.83 | −0.83 |
| 1.50 | −0.89 | −0.89 |
| 1.60 | −0.95 | −0.95 |
| 1.70 | −1.01 | −1.01 |
| 1.80 | −1.07 | −1.07 |
| 1.90 | −1.13 | −1.13 |
| 2.00 | −1.19 | −1.19 |
| 2.10 | −1.25 | −1.25 |
| 2.20 | −1.31 | −1.31 |
| 2.30 | −1.36 | −1.36 |
| 2.40 | −1.38 | −1.32 |
| 2.50 | −1.10 | −0.72 |
| 2.60 | 0.15 | 1.16 |
| 2.70 | 2.74 | 3.98 |
| 2.80 | 4.30 | 4.91 |
| 2.90 | 6.25 | 4.30 |
| 3.00 | 3.88 | 1.95 |
| 3.10 | −0.20 | −0.45 |
| 3.20 | −0.90 | −0.85 |
| 3.30 | −0.39 | −0.43 |
| 3.40 | 0.06 | −0.10 |
| 3.50 | 0.01 | −0.17 |
| 3.60 | −0.09 | −0.29 |
| 3.70 | 0.35 | −0.12 |
| 3.80 | 0.74 | 0.04 |
| 3.90 | −0.07 | −0.37 |
| 4.00 | −0.89 | −0.78 |
| 4.10 | −1.19 | −0.94 |
| 4.20 | −1.25 | −1.00 |
| 4.30 | −1.28 | −1.19 |
| 4.40 | −1.51 | −1.58 |
| 4.50 | −1.60 | −1.66 |
| 4.60 | −1.33 | −1.32 |
| 4.70 | 0.18 | 0.11 |
| 4.80 | 2.79 | 2.49 |
| 4.90 | 2.85 | 2.88 |
| 5.00 | 1.64 | 1.67 |
| 5.10 | 1.73 | 0.86 |
| 5.20 | 0.26 | −0.07 |
| 5.30 | −1.22 | −0.68 |
| 5.40 | −1.16 | −0.63 |
| 5.50 | −0.51 | −0.17 |
| 5.60 | −0.08 | 0.12 |
| 5.70 | 0.16 | 0.21 |
| 5.80 | 0.74 | 0.31 |
| 5.90 | 1.91 | 0.97 |
| 6.00 | 2.65 | 1.67 |
| 6.10 | 1.98 | 1.15 |
| 6.20 | 0.29 | −0.13 |
| 6.30 | −0.92 | −0.81 |
| 6.40 | −0.96 | −0.66 |
| 6.50 | −0.91 | −0.44 |
| 6.60 | −1.13 | −0.52 |
| 6.70 | −1.19 | −0.66 |
| 6.80 | −1.32 | −0.92 |
| 6.90 | −1.36 | −1.18 |
| 7.00 | −0.36 | −0.80 |
| 7.10 | 0.38 | −0.33 |
| 7.20 | 0.21 | −0.04 |
| 7.30 | 0.70 | 0.44 |
| 7.40 | 1.39 | 0.89 |
| 7.50 | 1.44 | 1.31 |
| 7.60 | 1.19 | 1.44 |
| 7.70 | 0.78 | 0.99 |
| 7.80 | 0.90 | 0.55 |
| 7.90 | 0.79 | 0.17 |
| 8.00 | 0.25 | 0.04 |

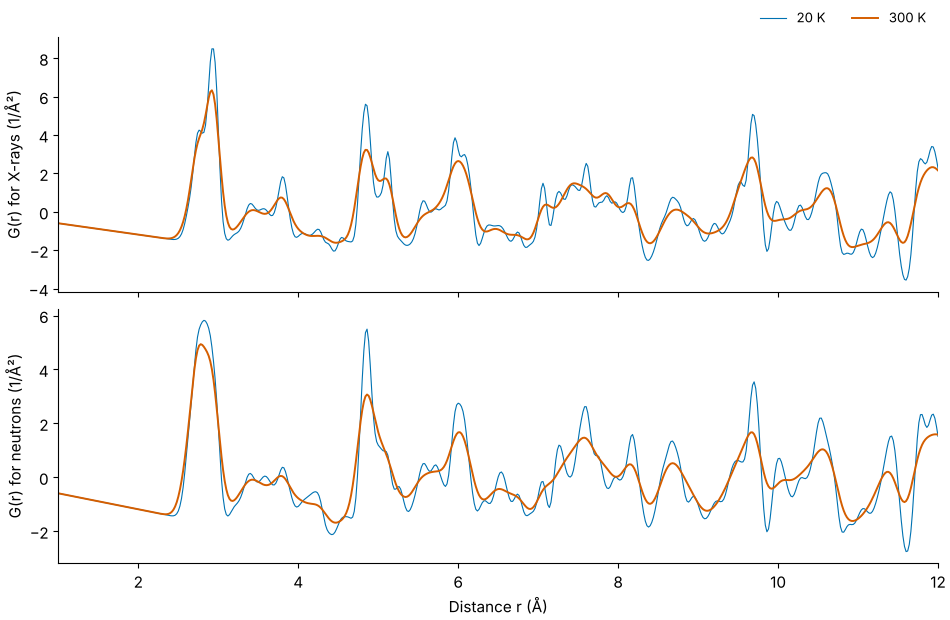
The reduced pair distribution function of S2 at 20 and 300 K, weighted for X-rays and for neutrons. The peaks' widths come from harmonic vibration alone, with no instrument's blur.

#### Kinetic energies and isotopes

An atom's kinetic energy K is half of its share of every mode's energy, and its mean force constant is its mass times its mean square angular frequency. K exceeds the classical 3kT/2 by an amount that, when hot, goes as the force constant over the mass, so among one element's sites the stiffest draws the heavy isotopes most. Modes too soft to count elsewhere are given their classical energy here. For a nominal isotope one unit heavier than the element's mean mass m, whether or not it has one, ln β = (K/kT − 3/2)/(m + 1), to first order in the mass. For the first site below at 300 K that is (39.942/25.852 − 1.5)/(69.72 + 1) = 0.64×10⁻³. Between two phases at equilibrium the difference of their 1000 ln β is the vibrational part of the fractionation, per thousand. In the heaviest elements the nucleus's size matters more.

| Element | Atoms | Nearest neighbour (Å) | K at 20 K (meV) | K at 300 K | K at 600 K | Force constant (N/m) | 1000 ln β at 300 K | At 600 K |
| --- | --- | --- | --- | --- | --- | --- | --- | --- |
| Ga | 2 | 2.564 | 10.631 | 39.942 | 78.143 | 65 | 0.64 | 0.16 |
| Ga | 1 | 2.734 | 15.573 | 40.999 | 78.678 | 124 | 1.21 | 0.31 |
| Ga | 4 | 2.681 | 12.594 | 40.231 | 78.288 | 81 | 0.79 | 0.20 |
| Ga | 2 | 2.637 | 11.155 | 39.982 | 78.162 | 67 | 0.66 | 0.17 |
| Ga | 2 | 2.666 | 9.767 | 39.738 | 78.039 | 53 | 0.52 | 0.13 |
| Ga | 4 | 2.627 | 14.046 | 40.587 | 78.468 | 101 | 0.99 | 0.25 |
| Ga | 1 | 2.620 | 13.169 | 40.493 | 78.422 | 96 | 0.94 | 0.24 |
| Ga | 4 | 2.637 | 11.001 | 39.947 | 78.144 | 65 | 0.64 | 0.16 |
| Ga | 1 | 2.707 | 15.685 | 41.045 | 78.702 | 127 | 1.24 | 0.31 |
| Ga | 1 | 2.564 | 14.163 | 40.697 | 78.525 | 108 | 1.05 | 0.27 |
| Ga | 1 | 2.743 | 15.560 | 40.985 | 78.671 | 124 | 1.21 | 0.30 |
| Ga | 1 | 2.686 | 12.257 | 40.229 | 78.287 | 81 | 0.79 | 0.20 |
| Ga | 1 | 2.745 | 15.833 | 41.048 | 78.703 | 127 | 1.24 | 0.31 |
| Ga | 1 | 2.802 | 8.488 | 39.458 | 77.898 | 38 | 0.37 | 0.09 |
| Ba | 1 | 3.419 | 7.417 | 39.280 | 77.808 | 55 | 0.14 | 0.04 |
| Ba | 1 | 3.290 | 8.456 | 39.454 | 77.895 | 74 | 0.19 | 0.05 |
| Ba | 1 | 3.200 | 9.007 | 39.539 | 77.938 | 83 | 0.21 | 0.05 |
| Ba | 1 | 3.504 | 7.299 | 39.259 | 77.797 | 53 | 0.13 | 0.03 |
| Ba | 1 | 3.185 | 8.079 | 39.400 | 77.868 | 68 | 0.17 | 0.04 |
| Ba | 1 | 3.348 | 7.334 | 39.271 | 77.803 | 54 | 0.14 | 0.03 |
| Ta | 4 | 2.707 | 12.514 | 40.284 | 78.316 | 219 | 0.32 | 0.08 |
| Ta | 1 | 2.774 | 10.921 | 39.899 | 78.120 | 162 | 0.24 | 0.06 |
| Ta | 1 | 2.620 | 11.761 | 40.085 | 78.214 | 189 | 0.28 | 0.07 |
| Ta | 1 | 2.641 | 12.291 | 40.221 | 78.283 | 209 | 0.31 | 0.08 |
| Ta | 1 | 2.686 | 11.786 | 40.093 | 78.218 | 190 | 0.28 | 0.07 |

### Limits

The motion is harmonic, so the peaks are symmetric. These values have no error bar of their own.

## Fermi surface and conduction of Ba3Ta4Ga13 (S2)

The bands are VASP's, in r²SCAN, with a Hubbard U where the polymorph has one.

The values are those of state S2, which stands for the polymorph.

The cell, in Å, is the one relaxed in r²SCAN+rVV10, with 40 atoms. Tensors are in its Cartesian frame.

```
   -5.9599     0.0000     0.0000
    0.0000     7.4533     0.0000
    0.0000    -3.7266   -18.8074
```

The density was found in r²SCAN without spin polarisation or U, in VASP, with plane waves to 500 eV on a 6×5×5 mesh. The density didn't settle in the first tries, of 45 and 44 steps, which the time below includes. The energy was then minimised directly in 74 steps, and the iterations shown are a restart from those orbitals. The levels were then calculated on a 12×10×10 mesh, at 217 distinct points, and BoltzTraP2's Fourier series carried them to an 81×75×25 one. All that took 14587 s on 60 CPUs (AMD EPYC). These are the levels of the 8 bands that come nearest to the Fermi level, in eV from VASP's value of it, at the 120 points where one is nearest.

| k | Band 248 | Band 249 | Band 250 | Band 251 | Band 252 | Band 253 | Band 254 | Band 255 |
| --- | --- | --- | --- | --- | --- | --- | --- | --- |
| (0.417, 0.4, 0) | −0.498 | −0.387 | −0.337 | −0.248 | 0.000 | 0.060 | 0.157 | 0.250 |
| (0, −0.4, 0.1) | −0.561 | −0.515 | −0.436 | −0.137 | 0.000 | 0.051 | 0.240 | 0.241 |
| (0.083, −0.4, 0.1) | −0.616 | −0.504 | −0.412 | −0.133 | 0.000 | 0.160 | 0.195 | 0.316 |
| (0.417, 0.2, 0.2) | −0.305 | −0.220 | −0.198 | 0.001 | 0.199 | 0.325 | 0.378 | 0.602 |
| (0, 0.1, 0) | −0.385 | −0.366 | −0.156 | −0.087 | −0.002 | 0.152 | 0.423 | 0.472 |
| (0.167, 0.2, 0.2) | −0.488 | −0.344 | −0.285 | −0.147 | −0.002 | 0.163 | 0.268 | 0.460 |
| (0, 0.4, 0) | −0.608 | −0.499 | −0.462 | −0.122 | −0.004 | 0.032 | 0.247 | 0.255 |
| (0.167, 0.1, 0.4) | −0.500 | −0.112 | −0.004 | 0.050 | 0.133 | 0.249 | 0.362 | 0.460 |
| (0.333, 0.5, 0) | −0.596 | −0.533 | −0.364 | −0.200 | −0.005 | 0.035 | 0.159 | 0.223 |
| (0.5, 0.2, 0.1) | −0.286 | −0.276 | −0.085 | 0.005 | 0.271 | 0.344 | 0.569 | 0.806 |
| (0.333, 0.4, 0.1) | −0.527 | −0.437 | −0.311 | −0.111 | −0.005 | 0.060 | 0.207 | 0.301 |
| (0.083, 0, 0.2) | −0.434 | −0.235 | −0.038 | 0.005 | 0.019 | 0.249 | 0.378 | 0.451 |
| (0.333, 0.1, 0) | −0.217 | −0.150 | −0.032 | 0.006 | 0.131 | 0.330 | 0.496 | 0.554 |
| (0.25, 0.4, 0.3) | −0.710 | −0.499 | −0.283 | −0.116 | 0.006 | 0.176 | 0.266 | 0.359 |
| (0.417, −0.4, 0.1) | −0.477 | −0.399 | −0.350 | −0.226 | 0.007 | 0.067 | 0.152 | 0.202 |
| (0.083, −0.4, 0.2) | −0.616 | −0.499 | −0.403 | −0.140 | −0.007 | 0.182 | 0.191 | 0.311 |
| (0.167, 0.1, 0.3) | −0.496 | −0.129 | −0.007 | 0.051 | 0.130 | 0.254 | 0.362 | 0.446 |
| (0.25, 0.2, 0.4) | −0.345 | −0.311 | −0.252 | −0.186 | −0.007 | 0.222 | 0.289 | 0.409 |
| (0.25, 0, 0.3) | −0.233 | −0.020 | −0.008 | 0.221 | 0.296 | 0.437 | 0.525 | 0.578 |
| (0.25, 0.2, 0.3) | −0.346 | −0.316 | −0.259 | −0.173 | −0.008 | 0.214 | 0.280 | 0.420 |
| (0.333, 0.5, 0.1) | −0.597 | −0.532 | −0.364 | −0.202 | −0.009 | 0.040 | 0.162 | 0.224 |
| (0.083, 0.4, 0.2) | −0.682 | −0.518 | −0.432 | −0.095 | −0.010 | 0.123 | 0.193 | 0.311 |
| (0.083, 0, 0.3) | −0.410 | −0.205 | −0.043 | −0.010 | 0.022 | 0.255 | 0.378 | 0.452 |
| (0.25, 0.4, 0.2) | −0.713 | −0.499 | −0.282 | −0.117 | 0.011 | 0.172 | 0.266 | 0.367 |
| (0.5, −0.4, 0.2) | −0.478 | −0.445 | −0.348 | −0.275 | −0.017 | 0.011 | 0.211 | 0.385 |
| (0.417, 0.4, 0.1) | −0.529 | −0.371 | −0.334 | −0.256 | −0.012 | 0.057 | 0.167 | 0.297 |
| (0, −0.4, 0.2) | −0.544 | −0.522 | −0.423 | −0.145 | −0.012 | 0.076 | 0.230 | 0.238 |
| (0.417, 0.1, 0) | −0.281 | 0.013 | 0.121 | 0.246 | 0.339 | 0.481 | 0.581 | 0.665 |
| (0.167, 0.1, 0.2) | −0.489 | −0.157 | −0.014 | 0.055 | 0.125 | 0.262 | 0.362 | 0.435 |
| (0.417, −0.4, 0.2) | −0.470 | −0.399 | −0.361 | −0.215 | 0.014 | 0.063 | 0.162 | 0.173 |
| (0.25, 0.3, 0.3) | −0.612 | −0.502 | −0.347 | −0.115 | 0.014 | 0.229 | 0.291 | 0.340 |
| (0.25, 0.1, 0.4) | −0.378 | −0.108 | −0.014 | 0.068 | 0.117 | 0.310 | 0.477 | 0.511 |
| (0.5, −0.4, 0.1) | −0.485 | −0.448 | −0.370 | −0.287 | −0.015 | 0.032 | 0.219 | 0.391 |
| (0.333, 0.5, 0.2) | −0.599 | −0.529 | −0.364 | −0.204 | −0.015 | 0.046 | 0.165 | 0.229 |
| (0.083, 0, 0) | −0.465 | −0.264 | −0.027 | 0.016 | 0.025 | 0.232 | 0.385 | 0.449 |
| (0.083, 0.4, 0) | −0.627 | −0.514 | −0.426 | −0.120 | 0.016 | 0.118 | 0.202 | 0.320 |
| (0.083, 0, 0.1) | −0.457 | −0.257 | −0.031 | 0.016 | 0.019 | 0.238 | 0.382 | 0.449 |
| (0.25, 0.2, 0.2) | −0.360 | −0.317 | −0.266 | −0.153 | −0.016 | 0.198 | 0.272 | 0.436 |
| (0, 0.1, 0.1) | −0.365 | −0.354 | −0.155 | −0.094 | −0.017 | 0.166 | 0.414 | 0.461 |
| (0.083, 0.4, 0.1) | −0.658 | −0.518 | −0.432 | −0.107 | 0.017 | 0.099 | 0.204 | 0.317 |
| (0.333, 0, 0.2) | −0.205 | −0.089 | 0.017 | 0.100 | 0.317 | 0.523 | 0.538 | 0.641 |
| (0.25, 0, 0.4) | −0.235 | −0.025 | 0.017 | 0.219 | 0.325 | 0.434 | 0.544 | 0.588 |
| (0.25, 0.5, 0.2) | −0.763 | −0.369 | −0.345 | −0.177 | 0.018 | 0.228 | 0.304 | 0.360 |
| (0.5, 0.4, 0) | −0.502 | −0.476 | −0.400 | −0.308 | −0.019 | 0.081 | 0.237 | 0.411 |
| (0.25, 0, 0.2) | −0.229 | −0.053 | 0.019 | 0.223 | 0.251 | 0.439 | 0.508 | 0.568 |
| (0, 0.2, 0.4) | −0.507 | −0.328 | −0.253 | −0.092 | −0.019 | 0.177 | 0.265 | 0.377 |
| (0.333, 0.1, 0.1) | −0.214 | −0.149 | −0.039 | 0.020 | 0.131 | 0.318 | 0.494 | 0.551 |
| (0.083, 0, 0.4) | −0.395 | −0.180 | −0.043 | −0.020 | 0.027 | 0.253 | 0.382 | 0.454 |
| (0.167, 0.1, 0.1) | −0.479 | −0.186 | −0.021 | 0.060 | 0.120 | 0.273 | 0.366 | 0.432 |
| (0.417, 0.3, 0.3) | −0.529 | −0.335 | −0.215 | −0.057 | 0.022 | 0.215 | 0.322 | 0.502 |
| (0.417, 0.1, 0.1) | −0.277 | 0.023 | 0.122 | 0.241 | 0.326 | 0.443 | 0.589 | 0.656 |
| (0.083, 0, 0.5) | −0.389 | −0.171 | −0.042 | −0.024 | 0.030 | 0.252 | 0.384 | 0.455 |
| (0.333, 0, 0.3) | −0.199 | −0.110 | −0.025 | 0.147 | 0.314 | 0.525 | 0.535 | 0.612 |
| (0.083, 0.4, 0.3) | −0.684 | −0.518 | −0.431 | −0.089 | −0.025 | 0.146 | 0.177 | 0.309 |
| (0.167, 0.1, 0) | −0.471 | −0.205 | −0.026 | 0.062 | 0.118 | 0.283 | 0.371 | 0.434 |
| (0.083, −0.3, 0.1) | −0.583 | −0.503 | −0.282 | −0.181 | 0.026 | 0.133 | 0.336 | 0.377 |
| (0.333, 0.4, 0.2) | −0.515 | −0.447 | −0.298 | −0.101 | −0.027 | 0.044 | 0.223 | 0.314 |
| (0, 0.2, 0.3) | −0.504 | −0.330 | −0.248 | −0.097 | −0.027 | 0.180 | 0.264 | 0.385 |
| (0.333, 0.1, 0.2) | −0.217 | −0.153 | −0.037 | 0.028 | 0.140 | 0.298 | 0.491 | 0.549 |
| (0.25, 0.3, 0.2) | −0.602 | −0.489 | −0.356 | −0.121 | 0.028 | 0.222 | 0.267 | 0.359 |
| (0.333, 0.4, 0) | −0.540 | −0.429 | −0.329 | −0.120 | 0.029 | 0.080 | 0.188 | 0.279 |
| (0.25, 0.4, 0.1) | −0.721 | −0.499 | −0.278 | −0.125 | 0.029 | 0.162 | 0.270 | 0.382 |
| (0.167, 0.5, 0) | −0.687 | −0.438 | −0.249 | −0.096 | −0.030 | 0.120 | 0.200 | 0.474 |
| (0.25, 0.5, 0.1) | −0.763 | −0.370 | −0.342 | −0.178 | 0.030 | 0.218 | 0.271 | 0.367 |
| (0.083, 0.2, 0.4) | −0.557 | −0.339 | −0.322 | −0.065 | 0.030 | 0.124 | 0.313 | 0.356 |
| (0.083, 0.3, 0) | −0.576 | −0.533 | −0.275 | −0.190 | 0.031 | 0.134 | 0.337 | 0.345 |
| (0.25, 0, 0.5) | −0.236 | −0.031 | 0.034 | 0.217 | 0.334 | 0.432 | 0.558 | 0.592 |
| (0.167, 0.5, 0.1) | −0.687 | −0.438 | −0.254 | −0.092 | −0.032 | 0.126 | 0.201 | 0.473 |
| (0.417, 0.4, 0.2) | −0.559 | −0.374 | −0.323 | −0.251 | −0.032 | 0.065 | 0.174 | 0.331 |
| (0.083, 0.2, 0.3) | −0.557 | −0.344 | −0.313 | −0.073 | 0.032 | 0.122 | 0.311 | 0.363 |
| (0.167, −0.4, 0.2) | −0.707 | −0.510 | −0.271 | −0.208 | 0.033 | 0.167 | 0.386 | 0.408 |
| (0.333, 0, 0) | −0.211 | −0.052 | 0.034 | 0.063 | 0.320 | 0.523 | 0.540 | 0.667 |
| (0.5, 0.4, 0.1) | −0.549 | −0.521 | −0.398 | −0.323 | −0.034 | 0.137 | 0.251 | 0.444 |
| (0, −0.3, 0.1) | −0.522 | −0.501 | −0.248 | −0.098 | 0.034 | 0.058 | 0.320 | 0.321 |
| (0, 0.3, 0.3) | −0.643 | −0.461 | −0.268 | −0.149 | 0.034 | 0.119 | 0.206 | 0.409 |
| (0.333, 0.2, 0.4) | −0.344 | −0.311 | −0.122 | −0.113 | 0.034 | 0.274 | 0.365 | 0.390 |
| (0.25, 0.2, 0.1) | −0.383 | −0.307 | −0.269 | −0.148 | −0.035 | 0.195 | 0.274 | 0.441 |
| (0, 0.1, 0.2) | −0.362 | −0.303 | −0.153 | −0.107 | −0.035 | 0.188 | 0.392 | 0.455 |
| (0.417, 0.2, 0.3) | −0.322 | −0.220 | −0.181 | −0.035 | 0.190 | 0.327 | 0.383 | 0.605 |
| (0.083, 0.3, 0.1) | −0.588 | −0.548 | −0.272 | −0.206 | 0.036 | 0.139 | 0.292 | 0.360 |
| (0.167, 0.5, 0.2) | −0.687 | −0.437 | −0.262 | −0.085 | −0.036 | 0.135 | 0.204 | 0.473 |
| (0.083, 0.3, 0.3) | −0.634 | −0.526 | −0.275 | −0.239 | 0.036 | 0.155 | 0.238 | 0.389 |
| (0.333, 0.4, 0.3) | −0.510 | −0.451 | −0.293 | −0.095 | −0.036 | 0.037 | 0.230 | 0.317 |
| (0.083, 0.3, 0.2) | −0.619 | −0.536 | −0.274 | −0.225 | 0.037 | 0.148 | 0.257 | 0.377 |
| (0.25, 0.1, 0.3) | −0.374 | −0.101 | −0.037 | 0.064 | 0.114 | 0.300 | 0.462 | 0.500 |
| (0.167, 0.2, 0.3) | −0.478 | −0.340 | −0.309 | −0.159 | 0.037 | 0.158 | 0.253 | 0.445 |
| (0.25, 0.5, 0) | −0.763 | −0.371 | −0.340 | −0.179 | 0.038 | 0.207 | 0.262 | 0.365 |
| (0.167, −0.4, 0.1) | −0.698 | −0.515 | −0.283 | −0.196 | 0.039 | 0.161 | 0.370 | 0.404 |
| (0.417, −0.3, 0.1) | −0.376 | −0.287 | −0.234 | −0.080 | 0.039 | 0.181 | 0.289 | 0.447 |
| (0.417, 0.1, 0.2) | −0.268 | 0.039 | 0.124 | 0.224 | 0.313 | 0.391 | 0.599 | 0.643 |
| (0.417, 0.5, 0.2) | −0.629 | −0.498 | −0.450 | −0.320 | −0.068 | 0.039 | 0.125 | 0.208 |
| (0.417, 0.2, 0.1) | −0.293 | −0.240 | −0.190 | 0.040 | 0.202 | 0.313 | 0.392 | 0.598 |
| (0.083, 0.2, 0.2) | −0.555 | −0.352 | −0.296 | −0.094 | 0.041 | 0.117 | 0.307 | 0.385 |
| (0, 0.3, 0.2) | −0.623 | −0.473 | −0.260 | −0.143 | 0.041 | 0.105 | 0.221 | 0.390 |
| (0.333, 0.2, 0.3) | −0.343 | −0.317 | −0.140 | −0.096 | 0.041 | 0.270 | 0.359 | 0.391 |
| (0.417, 0.4, 0.3) | −0.571 | −0.378 | −0.315 | −0.248 | −0.041 | 0.070 | 0.176 | 0.343 |
| (0.083, 0.5, 0) | −0.648 | −0.475 | −0.300 | −0.239 | −0.047 | 0.042 | 0.118 | 0.364 |
| (0.333, −0.2, 0.1) | −0.364 | −0.327 | −0.201 | −0.042 | 0.047 | 0.228 | 0.343 | 0.423 |
| (0.333, 0.1, 0.3) | −0.236 | −0.160 | −0.042 | 0.044 | 0.149 | 0.280 | 0.494 | 0.547 |
| (0.417, 0.3, 0.2) | −0.491 | −0.321 | −0.225 | −0.066 | 0.043 | 0.190 | 0.321 | 0.503 |
| (0.083, 0.5, 0.1) | −0.649 | −0.478 | −0.317 | −0.214 | −0.057 | 0.045 | 0.121 | 0.361 |
| (0, 0.2, 0.2) | −0.495 | −0.338 | −0.235 | −0.112 | −0.045 | 0.188 | 0.261 | 0.406 |
| (0.417, 0.5, 0.1) | −0.633 | −0.517 | −0.439 | −0.324 | −0.071 | 0.046 | 0.125 | 0.211 |
| (0.083, 0.1, 0) | −0.492 | −0.283 | −0.114 | −0.047 | 0.119 | 0.207 | 0.329 | 0.473 |
| (0.333, 0.2, 0) | −0.367 | −0.326 | −0.195 | −0.047 | 0.050 | 0.232 | 0.343 | 0.417 |
| (0, 0.1, 0.3) | −0.361 | −0.253 | −0.149 | −0.119 | −0.047 | 0.210 | 0.366 | 0.453 |
| (0.5, 0.3, 0.3) | −0.518 | −0.458 | −0.229 | −0.120 | 0.047 | 0.223 | 0.483 | 0.622 |
| (0.083, 0.5, 0.2) | −0.650 | −0.484 | −0.332 | −0.180 | −0.077 | 0.048 | 0.127 | 0.355 |
| (0.417, 0.5, 0) | −0.638 | −0.528 | −0.434 | −0.326 | −0.073 | 0.049 | 0.126 | 0.213 |
| (0.5, 0.2, 0) | −0.311 | −0.244 | −0.076 | 0.050 | 0.286 | 0.319 | 0.562 | 0.783 |
| (0.333, 0, 0.1) | −0.209 | −0.066 | 0.050 | 0.056 | 0.319 | 0.523 | 0.540 | 0.660 |
| (0.083, 0.1, 0.1) | −0.477 | −0.271 | −0.114 | −0.050 | 0.110 | 0.220 | 0.328 | 0.460 |
| (0, 0.3, 0.1) | −0.582 | −0.492 | −0.251 | −0.130 | 0.050 | 0.080 | 0.251 | 0.362 |
| (0.333, 0.1, 0.4) | −0.265 | −0.166 | −0.050 | 0.064 | 0.149 | 0.271 | 0.501 | 0.542 |
| (0.25, 0, 0.1) | −0.224 | −0.072 | 0.051 | 0.202 | 0.225 | 0.441 | 0.496 | 0.562 |
| (0.5, 0.2, 0.2) | −0.316 | −0.256 | −0.095 | −0.051 | 0.254 | 0.375 | 0.573 | 0.812 |
| (0.5, 0.4, 0.2) | −0.629 | −0.530 | −0.387 | −0.330 | −0.051 | 0.184 | 0.258 | 0.475 |
| (0.167, 0.2, 0.4) | −0.473 | −0.336 | −0.322 | −0.164 | 0.051 | 0.158 | 0.247 | 0.440 |
| (0.417, 0.2, 0.4) | −0.331 | −0.223 | −0.168 | −0.051 | 0.186 | 0.324 | 0.391 | 0.606 |
| (0.167, 0, 0.5) | −0.350 | −0.051 | 0.080 | 0.196 | 0.280 | 0.301 | 0.321 | 0.451 |

For the density VASP printed:

```
       N       E                     dE             d eps       ncg     rms          rms(c)
DAV:   1    -0.885269750018E+03   -0.88527E+03   -0.11342E-04 15900   0.269E-02    0.164E-02
DAV:   2    -0.885269827335E+03   -0.77317E-04   -0.55163E-04 16110   0.227E-01    0.287E-02
DAV:   3    -0.885269713874E+03    0.11346E-03   -0.24334E-04 15590   0.150E-01    0.698E-03
DAV:   4    -0.885269719266E+03   -0.53923E-05   -0.11845E-05 12570   0.156E-02    0.858E-03
DAV:   5    -0.885269719924E+03   -0.65856E-06   -0.69241E-06 11910   0.115E-02
   1 F= -.88526972E+03 E0= -.88523547E+03  d E =-.685064E-01
```

### The Fermi surface

Counting the electrons on the fine mesh at 300 K puts the Fermi level +21 meV from VASP's. The sheets are:

| Band | Share of the zone filled | States per eV and cell | Speed (10⁶ m/s) | Width (eV) |
| --- | --- | --- | --- | --- |
| 249 | 0.945 | 0.611 | 0.53 | 1.03 |
| 250 | 0.876 | 1.74 | 0.40 | 1.06 |
| 251 | 0.775 | 2.33 | 0.35 | 1.03 |
| 252 | 0.366 | 8.61 | 0.22 | 0.80 |
| 253 | 0.036 | 1.94 | 0.19 | 0.60 |

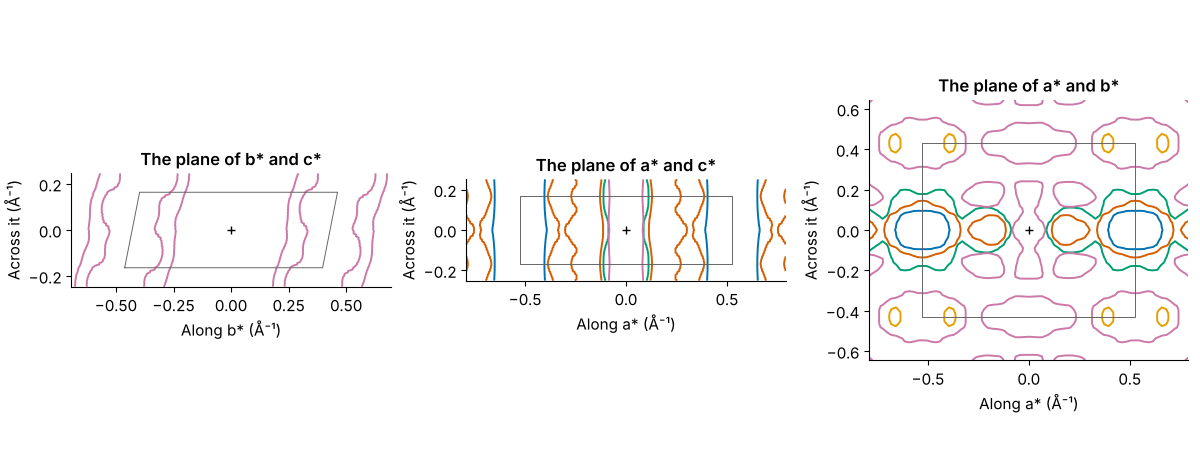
The Fermi surface of Ba3Ta4Ga13 (S2), cut by three planes through Γ, which the cross marks. The grey outline is one cell of the reciprocal lattice, whose a*, b* and c* lie along the Cartesian directions (−1.00, 0.00, 0.00), (0.00, 0.98, −0.19) and (0.00, 0.00, −1.00). Colours tell the bands apart.

### Conduction

With one time τ between collisions, σ/τ = e² ∑ vv (−∂f/∂E) over a unit volume. At 300 K, in 10¹⁹ S/(m s), it is:

```
    7.804     0.000     0.000
    0.000    14.287     0.000
    0.000     0.000     1.166
```

Each principal value gives a plasma energy ħ√(σ/τε₀). With one free path λ instead, σ/λ is the same sum with each term over its speed. In 10¹⁴ S/m² it is:

```
    2.592     0.000     0.000
    0.000     4.006     0.000
    0.000     0.000     0.540
```

5 bands cross the Fermi level, with 0.38 states per eV and atom and a root mean square speed of 0.28×10⁶ m/s. The unscreened plasma energies along the principal axes are 0.76, 2.0 and 2.6 eV. The product of the resistivity and the free path is 42×10⁻¹⁶ Ω m², the inverse of the mean σ/λ, which is for grains side by side.

| T (K) | Fermi level (meV) | States per eV and atom | σ/τ (S/(m s)) | σ/τ on the coarser mesh | S (μV/K) | S on the coarser mesh |
| --- | --- | --- | --- | --- | --- | --- |
| 300 | +21 | 0.383 | 7.75×10¹⁹ | 6.71×10¹⁹ | −11.3 | −5.8 |
| 600 | +18 | 0.369 | 7.44×10¹⁹ | 6.33×10¹⁹ | −14.3 | −9.4 |
| 900 | +15 | 0.369 | 7.27×10¹⁹ | 6.02×10¹⁹ | −13.6 | −11.9 |

### Limits

Two bands touch within 0.1 eV of the Fermi level. The Fourier series rounds that crossing, which tends to make the density of states too high and the speeds too low. Spin–orbit coupling, which is strong on Ta, may split bands and reshape the sheets. A mesh twice as coarse, on the same density, changes the mean σ/τ by 13%, and a Fourier series smooths the places where bands cross. Spin–orbit coupling is left out. The time between collisions wasn't calculated, since that needs the coupling to phonons, so no resistivity is predicted. One time for all carriers often gives a metal's Seebeck coefficient the wrong sign.
